# Simulated properties of PoGeO3, polymorph S3

The nominal charges in PoGeO3 are Po +2, Ge +4 and O -2. A structure search gave the polymorphs and their orderings their names. PET-MAD and PET-OMat are open learned potentials, and are named wherever they're used. These logs supplement a report on the compound, whose other calculations supply the inputs that aren't derived here.

S3, an ordered state, as partly relaxed in r²SCAN+rVV10 with no U, in fractional coordinates:
P1; a 5.121, b 11.632, c 17.593, α 83.0, β 81.7, γ 85.7
Po 0.270 0.598 0.633
Po 0.713 0.713 0.674
Po 0.294 0.326 0.780
Po 0.189 0.011 0.737
Po 0.760 0.622 0.836
Po 0.209 0.729 0.879
Po 0.270 0.608 0.132
Po 0.706 0.719 0.172
Po 0.268 0.329 0.274
Po 0.173 0.012 0.238
Po 0.716 0.621 0.334
Po 0.165 0.729 0.381
Ge 0.841 0.270 0.647
Ge 0.342 0.904 0.523
Ge 0.794 0.023 0.594
Ge 0.674 0.309 0.926
Ge 0.635 0.061 0.870
Ge 0.126 0.428 0.995
Ge 0.831 0.276 0.142
Ge 0.338 0.912 0.019
Ge 0.786 0.030 0.091
Ge 0.557 0.314 0.423
Ge 0.616 0.064 0.374
Ge 0.001 0.434 0.496
O 0.463 0.991 0.587
O 0.004 0.389 0.596
O 0.091 0.576 0.973
O 0.836 0.173 0.577
O 0.001 0.947 0.526
O 0.010 0.215 0.723
O 0.845 0.975 0.689
O 0.407 0.758 0.546
O 0.513 0.318 0.674
O 0.460 0.121 0.795
O 0.623 0.365 0.831
O 0.195 0.495 0.743
O 0.645 0.159 0.938
O 0.954 0.004 0.841
O 0.004 0.345 0.930
O 0.475 0.943 0.923
O 0.285 0.840 0.770
O 0.462 0.377 0.996
O 0.455 0.000 0.083
O 0.966 0.401 0.090
O 0.062 0.578 0.482
O 0.835 0.180 0.071
O 0.995 0.952 0.025
O 0.017 0.219 0.214
O 0.831 0.986 0.187
O 0.402 0.765 0.040
O 0.502 0.319 0.172
O 0.439 0.119 0.299
O 0.626 0.354 0.323
O 0.177 0.498 0.239
O 0.629 0.164 0.441
O 0.940 0.014 0.343
O 0.679 0.406 0.479
O 0.479 0.939 0.426
O 0.250 0.840 0.272
O 0.206 0.339 0.438
Po has 2 to 5 O at 2.02–3.54 Å (uncounted ones from 2.47); Ge has 4 O at 1.71–1.80 Å.
By those neighbours, the Po polyhedra share corners with one another and form chains; the Ge polyhedra share corners with one another and form chains. All the bonds between cations and anions together form a three-dimensional network.

A calculation below may use another cell or other axes, or relax the structure again.

## Thermal expansion and heat capacity of polymorph S3

The potential here is PET-MAD (pet-mad-s v1.6.0), an open one that learned r²SCAN and covers these elements. It has no spin–orbit coupling, and no bar covers that. Po is given a mass of 208.98, and the heat and damage of radioactive decay are left out.

A harmonic crystal doesn't expand. A real one does because its frequencies change with strain, so that straining it can lower the phonons' free energy at the cost of some elastic energy. Two routes are taken. The first expands to first order about the static structure, which gives every direction. The second finds the least of the free energy over several volumes, which also gives the bulk modulus against temperature, but it keeps the static shape of the cell at each volume. Neither includes the change of frequency that the phonons' own amplitudes bring.

### Polymorph S3

The structure (P1, 60 atoms) was taken from DFT and relaxed again in PET-MAD, since phonons need a structure at rest in the forces that are used. Its volume went from 17.123 to 16.718 Å³ per atom, a change of −2.4%, and the furthest that an atom moved within the cell was 0.422 Å. The conventional cell is then a = 4.862, b = 11.586 and c = 18.172 Å, with α = 82.5°, β = 82.1° and γ = 85.4°.

The force constants come from moving each of the 60 atoms of the primitive cell by ±0.02 Å along three axes, in a supercell of 420 atoms whose shortest repeat is 19.3 Å. On a mesh of 14×6×4 wave vectors, which avoids Γ, the frequencies reach 27.60 THz and average 9.99 THz. The lowest is 0.10 THz, so none is imaginary.

The mesh's modes are spread as follows, per atom of the crystal. Each mode is divided among the elements by their shares of its kinetic energy.

| Frequency (THz) | All | O | Ge | Po |
| --- | --- | --- | --- | --- |
| 0.00 to 0.92 | 0.0676 | 0.0077 | 0.0064 | 0.0535 |
| 0.92 to 1.84 | 0.2258 | 0.0367 | 0.0296 | 0.1594 |
| 1.84 to 2.76 | 0.2247 | 0.0688 | 0.0514 | 0.1045 |
| 2.76 to 3.68 | 0.2555 | 0.0696 | 0.0516 | 0.1342 |
| 3.68 to 4.60 | 0.2200 | 0.0958 | 0.0500 | 0.0742 |
| 4.60 to 5.52 | 0.2032 | 0.1123 | 0.0568 | 0.0341 |
| 5.52 to 6.44 | 0.1382 | 0.0903 | 0.0348 | 0.0131 |
| 6.44 to 7.36 | 0.1361 | 0.0940 | 0.0356 | 0.0065 |
| 7.36 to 8.28 | 0.1526 | 0.1028 | 0.0457 | 0.0040 |
| 8.28 to 9.20 | 0.1397 | 0.0996 | 0.0376 | 0.0025 |
| 9.20 to 10.12 | 0.1372 | 0.0989 | 0.0359 | 0.0024 |
| 10.12 to 11.04 | 0.0994 | 0.0833 | 0.0137 | 0.0024 |
| 11.04 to 11.96 | 0.0237 | 0.0213 | 0.0018 | 0.0006 |
| 11.96 to 12.88 | 0.0821 | 0.0681 | 0.0101 | 0.0039 |
| 12.88 to 13.80 | 0.0378 | 0.0293 | 0.0069 | 0.0017 |
| 13.80 to 14.72 | 0.0644 | 0.0492 | 0.0150 | 0.0002 |
| 14.72 to 15.64 | 0.0856 | 0.0654 | 0.0194 | 0.0009 |
| 15.64 to 16.56 | 0.0807 | 0.0644 | 0.0155 | 0.0008 |
| 16.56 to 17.48 | 0.0925 | 0.0656 | 0.0266 | 0.0002 |
| 20.24 to 21.16 | 0.0528 | 0.0451 | 0.0077 | 0.0000 |
| 21.16 to 22.08 | 0.0472 | 0.0405 | 0.0067 | 0.0000 |
| 22.08 to 23.00 | 0.0357 | 0.0313 | 0.0044 | 0.0000 |
| 23.00 to 23.92 | 0.1214 | 0.1068 | 0.0145 | 0.0001 |
| 23.92 to 24.84 | 0.0702 | 0.0623 | 0.0078 | 0.0002 |
| 24.84 to 25.76 | 0.0560 | 0.0508 | 0.0051 | 0.0001 |
| 25.76 to 26.68 | 0.0905 | 0.0841 | 0.0062 | 0.0001 |
| 26.68 to 27.60 | 0.0595 | 0.0561 | 0.0033 | 0.0001 |

#### Heat capacity and entropy

With x = hν/kT, a mode adds k·x²eˣ/(eˣ − 1)² to the heat capacity, k[x/(eˣ − 1) − ln(1 − e⁻ˣ)] to the entropy, and hν/2 + kT ln(1 − e⁻ˣ) to the free energy. These are averaged over the mesh, and given per atom. The mean square frequency is 161.92 THz², which corresponds to a Debye temperature of (h/k)·√(5⟨ν²⟩/3) = 788 K.

| T (K) | Free energy (meV) | Energy (meV) | Entropy (k) | Cv (k) | Cv (J/(g K)) |
| --- | --- | --- | --- | --- | --- |
| 0 | 61.96 | 61.96 | 0.0000 | 0.0000 | 0.0000 |
| 30 | 61.79 | 62.31 | 0.1976 | 0.3545 | 0.0447 |
| 40 | 61.57 | 62.68 | 0.3221 | 0.5176 | 0.0653 |
| 50 | 61.24 | 63.19 | 0.4543 | 0.6718 | 0.0847 |
| 75 | 59.89 | 65.02 | 0.7926 | 1.0074 | 0.1271 |
| 100 | 57.83 | 67.49 | 1.1208 | 1.2775 | 0.1611 |
| 125 | 55.08 | 70.48 | 1.4302 | 1.4965 | 0.1888 |
| 150 | 51.68 | 73.91 | 1.7195 | 1.6779 | 0.2116 |
| 200 | 43.12 | 81.78 | 2.2434 | 1.9634 | 0.2476 |
| 250 | 32.44 | 90.73 | 2.7056 | 2.1775 | 0.2746 |
| 300 | 19.88 | 100.48 | 3.1177 | 2.3402 | 0.2952 |
| 350 | 5.63 | 110.84 | 3.4882 | 2.4643 | 0.3108 |
| 400 | −10.13 | 121.67 | 3.8237 | 2.5595 | 0.3228 |
| 450 | −27.28 | 132.86 | 4.1297 | 2.6333 | 0.3321 |
| 500 | −45.68 | 144.34 | 4.4102 | 2.6911 | 0.3394 |
| 600 | −85.89 | 167.91 | 4.9087 | 2.7736 | 0.3498 |
| 700 | −130.09 | 192.06 | 5.3406 | 2.8279 | 0.3567 |
| 800 | −177.78 | 216.60 | 5.7208 | 2.8652 | 0.3614 |
| 900 | −228.57 | 241.41 | 6.0599 | 2.8918 | 0.3647 |
| 1000 | −282.13 | 266.42 | 6.3656 | 2.9114 | 0.3672 |

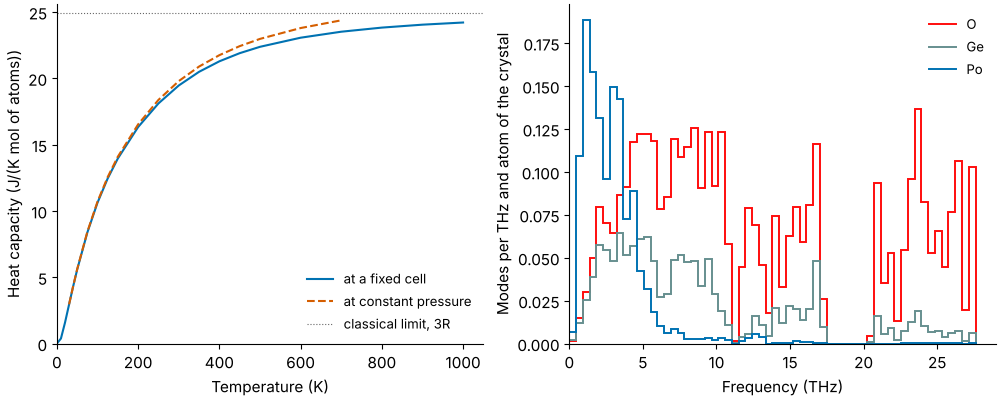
The lattice's heat capacity in S3 (left), and the density of the phonons from which it comes, divided among the elements by their shares of each mode's kinetic energy (right). The curve at constant pressure ends before the strain from warming passes 1.7% in the mean or 3% in one direction.

#### Stiffness

The cell was strained by ±0.6% in each of the six Voigt directions, with shears as engineering strains, and its atoms were relaxed each time. x, y and z are the Cartesian axes in which the conventional cell's unit vectors are a = (1.000, 0.004, 0.002), b = (0.076, 0.997, 0.007), c = (0.136, 0.114, 0.984). Stresses are in GPa, and positive in tension.

| Strain | xx | yy | zz | yz | xz | xy | Energy (meV/atom) | Largest shift (Å) |
| --- | --- | --- | --- | --- | --- | --- | --- | --- |
| +xx | 0.269 | 0.189 | 0.190 | −0.036 | 0.021 | −0.012 | 0.084 | 0.039 |
| −xx | −0.277 | −0.198 | −0.214 | 0.023 | −0.009 | 0.019 | 0.086 | 0.036 |
| +yy | 0.186 | 0.514 | 0.126 | −0.079 | 0.015 | 0.016 | 0.162 | 0.031 |
| −yy | −0.198 | −0.526 | −0.131 | 0.069 | −0.018 | −0.022 | 0.164 | 0.034 |
| +zz | 0.197 | 0.129 | 0.333 | 0.011 | −0.013 | 0.000 | 0.107 | 0.052 |
| −zz | −0.205 | −0.130 | −0.358 | −0.015 | 0.019 | 0.003 | 0.111 | 0.051 |
| +yz | −0.031 | −0.070 | 0.011 | 0.133 | 0.027 | 0.006 | 0.040 | 0.043 |
| −yz | 0.022 | 0.076 | −0.020 | −0.146 | −0.016 | −0.001 | 0.046 | 0.027 |
| +xz | 0.008 | 0.016 | −0.022 | 0.015 | 0.201 | 0.033 | 0.063 | 0.019 |
| −xz | −0.022 | −0.013 | 0.014 | −0.031 | −0.189 | −0.029 | 0.060 | 0.028 |
| +xy | −0.016 | 0.016 | −0.006 | 0.002 | 0.033 | 0.141 | 0.044 | 0.021 |
| −xy | 0.016 | −0.018 | 0.000 | −0.006 | −0.030 | −0.136 | 0.044 | 0.027 |

Each column of the stiffness is the difference between two such stresses over 0.012. So C₁₁ = (0.269 − (−0.277))/0.012 = 45.5 GPa. Making the matrix symmetric and giving it the relaxed structure's symmetry changes no entry by more than 0.3 GPa.

| C (GPa) | xx | yy | zz | yz | xz | xy |
| --- | --- | --- | --- | --- | --- | --- |
| xx | 45.5 | 32.2 | 33.6 | −4.6 | 2.5 | −2.6 |
| yy | 32.2 | 86.7 | 21.5 | −12.2 | 2.6 | 3.0 |
| zz | 33.6 | 21.5 | 57.6 | 2.4 | −2.8 | −0.4 |
| yz | −4.6 | −12.2 | 2.4 | 23.3 | 3.7 | 0.6 |
| xz | 2.5 | 2.6 | −2.8 | 3.7 | 32.5 | 5.3 |
| xy | −2.6 | 3.0 | −0.4 | 0.6 | 5.3 | 23.1 |

Its least eigenvalue is 12.1 GPa, so it resists every strain. Its inverse is the compliance S, and one over the sum of S's upper left nine entries is the static bulk modulus under even pressure, 38.3 GPa.

#### Grüneisen parameters

The force constants were calculated again in each of the twelve strained cells. A mode with eigenvector e and angular frequency ω then has γᵢ = −⟨e|∂D/∂εᵢ|e⟩/(2ω²) = −∂ln ω/∂εᵢ, where D is the dynamical matrix, and its volume parameter is the mean of γ along x, y and z. The optical modes at Γ are these. Modes within 0.005 THz share their mean. No separate long-range electric term is added to the phonons, so the splitting of longitudinal from transverse optical modes is missing at Γ and rough near it.

| Mode | THz | Mostly | γ xx | γ yy | γ zz | γ volume |
| --- | --- | --- | --- | --- | --- | --- |
| 4 | 0.65 | Po 88% | 2.97 | −1.67 | 2.69 | 1.33 |
| 5 | 0.71 | Po 89% | 3.79 | 3.87 | 3.12 | 3.59 |
| 6 | 0.92 | Po 83% | 3.17 | 2.17 | −0.75 | 1.53 |
| 7 | 0.93 | Po 84% | 2.06 | 2.56 | −0.91 | 1.24 |
| 8 | 1.04 | Po 70% | 3.55 | −6.02 | 2.30 | −0.06 |
| 9 | 1.12 | Po 69% | 3.23 | 0.43 | −3.60 | 0.02 |
| 10 | 1.14 | Po 87% | −0.78 | 1.71 | 1.90 | 0.94 |
| 11 | 1.17 | Po 59% | −0.26 | 1.99 | 5.77 | 2.50 |
| 12 | 1.19 | Po 62% | 1.14 | 1.31 | 3.08 | 1.84 |
| 13 | 1.29 | Po 92% | 1.10 | 3.26 | 1.03 | 1.80 |
| 14 | 1.43 | Po 48% | 4.32 | −4.42 | 3.65 | 1.18 |
| 15 | 1.56 | Po 55% | 1.19 | −0.22 | 0.54 | 0.50 |
| 16 | 1.59 | Po 62% | 2.00 | −1.02 | −0.73 | 0.08 |
| 17 | 1.68 | Po 48% | 2.98 | −0.53 | −0.94 | 0.50 |
| 18 | 1.79 | Po 71% | 1.91 | 1.60 | 0.29 | 1.27 |
| 19 | 1.82 | Po 42% | 4.28 | −0.83 | −0.25 | 1.07 |
| 20 | 1.86 | Po 47% | 2.48 | 0.80 | 1.62 | 1.63 |
| 21 | 1.90 | Po 72% | 1.11 | 0.36 | −0.40 | 0.35 |
| 22 | 1.94 | Po 67% | 1.83 | 1.24 | 0.65 | 1.24 |
| 23 | 2.05 | Po 44% | 1.04 | 0.62 | −0.33 | 0.45 |
| 24 | 2.10 | Po 40% | 0.47 | −0.26 | −0.38 | −0.06 |
| 25 | 2.19 | Po 46% | 1.63 | 0.73 | 1.34 | 1.23 |
| 26 | 2.22 | Po 48% | 0.90 | 0.89 | 2.88 | 1.56 |
| 27 | 2.27 | Po 44% | 2.51 | 0.88 | 1.58 | 1.66 |
| 28 | 2.42 | O 46% | 2.85 | −1.07 | 1.25 | 1.01 |
| 29 | 2.47 | Ge 37% | 2.28 | 1.22 | 1.52 | 1.67 |
| 30 | 2.73 | Ge 36% | 1.43 | 1.93 | 1.92 | 1.76 |
| 31 | 2.79 | Po 72% | 1.16 | 1.67 | 1.28 | 1.37 |
| 32 | 2.81 | Po 86% | 1.98 | 2.05 | 1.04 | 1.69 |
| 33 | 2.82 | Po 72% | 2.39 | 1.67 | 1.49 | 1.85 |
| 34 | 2.89 | Po 43% | 1.92 | 0.61 | 1.51 | 1.35 |
| 35 | 2.93 | Po 48% | 1.96 | 0.79 | −0.17 | 0.86 |
| 36 | 3.00 | Po 53% | 2.09 | 0.55 | 1.77 | 1.47 |
| 37 | 3.07 | Po 42% | 0.80 | 0.56 | 0.30 | 0.56 |
| 38 | 3.10 | Po 55% | 0.95 | 0.41 | 0.19 | 0.52 |
| 39 | 3.17 | Po 46% | 0.95 | 0.54 | 1.30 | 0.93 |
| 40 | 3.23 | Po 49% | 1.26 | −0.03 | 1.16 | 0.80 |
| 41 | 3.28 | O 37% | 0.90 | 0.52 | 1.04 | 0.82 |
| 42 | 3.39 | Po 51% | 1.24 | 0.07 | 0.46 | 0.59 |
| 43 | 3.47 | Po 49% | 2.28 | 0.42 | 1.51 | 1.40 |
| 44 | 3.51 | Po 50% | 2.21 | 0.84 | 0.33 | 1.13 |
| 45 | 3.52 | Po 67% | 2.04 | 1.14 | 0.94 | 1.37 |
| 46 | 3.57 | Po 60% | 1.79 | 0.62 | 0.81 | 1.07 |
| 47 | 3.69 | Po 73% | 2.20 | 0.61 | 0.41 | 1.07 |
| 48 | 3.73 | O 36% | 1.65 | 0.11 | 1.37 | 1.04 |
| 49 | 3.81 | O 63% | 0.30 | −0.12 | 1.37 | 0.52 |
| 50 | 3.89 | O 57% | 0.77 | 0.40 | 1.28 | 0.82 |
| 51 | 4.04 | O 65% | 1.72 | 0.15 | 1.03 | 0.96 |
| 52 | 4.08 | O 42% | 0.96 | 0.27 | 0.33 | 0.52 |
| 53 | 4.12 | O 63% | 0.66 | 0.21 | 0.90 | 0.59 |
| 54 | 4.26 | Po 42% | 0.84 | 0.74 | 0.64 | 0.74 |
| 55 | 4.29 | O 51% | 0.71 | 0.13 | 0.30 | 0.38 |
| 56 | 4.38 | O 56% | 1.33 | 0.84 | 1.15 | 1.11 |
| 57 | 4.42 | Po 56% | 0.56 | 0.47 | 1.01 | 0.68 |
| 58 | 4.45 | O 53% | 0.80 | 0.43 | 0.78 | 0.67 |
| 59 | 4.50 | O 41% | 1.05 | 0.53 | 1.13 | 0.90 |
| 60 | 4.53 | Po 52% | 1.16 | 0.40 | 0.53 | 0.70 |
| 61 | 4.59 | O 54% | 0.66 | 0.34 | 1.35 | 0.78 |
| 62 | 4.64 | O 56% | 1.01 | 0.63 | 0.29 | 0.64 |
| 63 | 4.70 | O 48% | 0.62 | 0.90 | 1.70 | 1.08 |
| 64 | 4.79 | O 56% | 0.63 | 1.44 | 1.07 | 1.05 |
| 65 | 4.81 | O 58% | 0.26 | 0.86 | 1.22 | 0.78 |
| 66 | 4.88 | O 63% | 0.90 | 0.23 | 1.31 | 0.81 |
| 67 | 4.94 | O 47% | 1.49 | 0.45 | 0.70 | 0.88 |
| 68 | 5.04 | O 62% | 0.30 | 0.62 | 1.73 | 0.89 |
| 69 | 5.24 | O 53% | 1.03 | 0.24 | 0.48 | 0.58 |
| 70 | 5.28 | O 62% | 0.78 | 0.54 | 1.16 | 0.83 |
| 71 | 5.32 | O 71% | 0.28 | 0.38 | 0.74 | 0.47 |
| 72 | 5.48 | O 52% | 0.42 | 0.53 | 0.52 | 0.49 |
| 73 | 5.58 | O 56% | 0.33 | 0.12 | 0.32 | 0.26 |
| 74 | 5.76 | O 55% | 0.69 | 0.52 | 0.38 | 0.53 |
| 75 | 5.88 | O 62% | 0.29 | 0.21 | 0.46 | 0.32 |
| 76 | 5.93 | O 70% | 0.02 | 0.45 | 0.91 | 0.46 |
| 77 | 5.99 | O 64% | 0.11 | 0.66 | 0.87 | 0.54 |
| 78 | 6.05 | O 71% | 0.53 | 0.57 | 1.00 | 0.70 |
| 79 | 6.18 | O 63% | 0.02 | 0.32 | 1.06 | 0.47 |
| 80 | 6.28 | O 77% | 0.41 | −0.15 | 0.64 | 0.30 |
| 81 | 6.50 | O 63% | 0.51 | 0.31 | 0.66 | 0.49 |
| 82 | 6.66 | O 72% | 0.10 | −0.20 | −0.31 | −0.14 |
| 83 | 6.77 | O 66% | 0.30 | −0.03 | −0.28 | 0.00 |
| 84 | 6.83 | O 68% | 0.08 | −0.11 | −0.10 | −0.04 |
| 85 | 7.09 | O 67% | 0.05 | 0.46 | 0.71 | 0.41 |
| 86 | 7.19 | O 86% | −0.45 | 0.05 | −0.07 | −0.16 |
| 87 | 7.23 | O 57% | 0.29 | 0.45 | 0.71 | 0.48 |
| 88 | 7.27 | O 74% | 0.06 | 0.03 | 1.03 | 0.38 |
| 89 | 7.41 | O 64% | 0.47 | 0.19 | 0.54 | 0.40 |
| 90 | 7.46 | O 61% | 0.43 | 0.33 | 0.34 | 0.37 |
| 91 | 7.48 | O 65% | 0.24 | 0.35 | 0.19 | 0.26 |
| 92 | 7.71 | O 57% | 0.06 | 0.10 | 0.26 | 0.14 |
| 93 | 7.98 | O 72% | 0.41 | 0.28 | 0.02 | 0.23 |
| 94 | 8.02 | O 72% | 0.66 | 0.08 | −0.25 | 0.16 |
| 95 | 8.10 | O 70% | 0.52 | 0.27 | 0.18 | 0.32 |
| 96 | 8.17 | O 72% | 0.39 | 0.33 | −0.08 | 0.21 |
| 97 | 8.24 | O 72% | 0.43 | 0.43 | −0.14 | 0.24 |
| 98 | 8.38 | O 75% | 0.21 | 0.27 | 0.07 | 0.18 |
| 99 | 8.44 | O 72% | 0.41 | 0.30 | 0.11 | 0.27 |
| 100 | 8.55 | O 59% | 0.24 | 0.38 | 0.60 | 0.41 |
| 101 | 8.62 | O 71% | 0.42 | 0.34 | 0.55 | 0.44 |
| 102 | 8.70 | O 72% | 0.47 | 0.49 | 0.44 | 0.47 |
| 103 | 8.76 | O 70% | 0.44 | 0.47 | 0.27 | 0.40 |
| 104 | 8.87 | O 56% | 0.05 | 0.38 | 0.35 | 0.26 |
| 105 | 9.08 | O 76% | 0.66 | 0.50 | −0.10 | 0.35 |
| 106 | 9.33 | O 62% | 0.41 | 0.23 | 0.15 | 0.27 |
| 107 | 9.37 | O 58% | 0.36 | 0.23 | −0.17 | 0.14 |
| 108 | 9.43 | O 60% | 0.32 | 0.08 | −0.09 | 0.10 |
| 109 | 9.48 | O 60% | 0.25 | 0.33 | −0.08 | 0.17 |
| 110 | 9.65 | O 65% | 0.39 | 0.29 | 0.23 | 0.30 |
| 111 | 9.66 | O 84% | 1.00 | 0.83 | 0.70 | 0.84 |
| 112 | 9.81 | O 67% | 0.57 | 0.72 | −0.02 | 0.42 |
| 113 | 9.82 | O 79% | 0.72 | 0.38 | 0.85 | 0.65 |
| 114 | 9.98 | O 77% | 0.64 | 0.28 | 0.59 | 0.51 |
| 115 | 10.13 | O 81% | 0.26 | 0.62 | 0.77 | 0.55 |
| 116 | 10.29 | O 85% | 0.50 | 0.65 | 1.03 | 0.73 |
| 117 | 10.31 | O 82% | 0.62 | 0.74 | 0.68 | 0.68 |
| 118 | 10.42 | O 82% | 0.79 | 0.80 | 0.52 | 0.70 |
| 119 | 10.76 | O 80% | 0.06 | 0.94 | 0.50 | 0.50 |
| 120 | 10.87 | O 81% | 0.36 | 1.18 | 0.65 | 0.73 |
| 121 | 11.53 | O 91% | −0.47 | 0.61 | 0.97 | 0.37 |
| 122 | 11.70 | O 91% | −0.35 | 0.49 | 1.30 | 0.48 |
| 123 | 11.80 | O 90% | −0.21 | 1.18 | 0.61 | 0.53 |
| 124 | 11.89 | O 90% | −0.21 | 0.92 | 1.01 | 0.57 |
| 125 | 12.65 | O 75% | 0.49 | −0.07 | 1.48 | 0.63 |
| 126 | 12.68 | O 76% | 0.56 | −0.09 | 1.34 | 0.60 |
| 127 | 12.78 | O 78% | 0.49 | 0.03 | 1.40 | 0.64 |
| 128 | 12.91 | O 80% | 0.56 | 0.02 | 1.23 | 0.60 |
| 129 | 13.67 | O 81% | 1.05 | 0.40 | 0.58 | 0.68 |
| 130 | 13.70 | O 82% | 0.88 | 0.47 | 0.68 | 0.68 |
| 131 | 13.74 | O 78% | 1.04 | 0.29 | 0.39 | 0.58 |
| 132 | 13.82 | O 82% | 0.94 | 0.38 | 0.69 | 0.67 |
| 133 | 14.47 | O 68% | 0.39 | 0.80 | 0.54 | 0.58 |
| 134 | 14.71 | O 65% | 0.57 | 0.58 | 0.79 | 0.65 |
| 135 | 14.86 | O 64% | 0.42 | 0.78 | 0.67 | 0.62 |
| 136 | 15.37 | O 71% | 0.62 | 0.73 | 0.45 | 0.60 |
| 137 | 15.50 | O 79% | 0.40 | 1.07 | 0.04 | 0.50 |
| 138 | 15.80 | O 87% | 0.34 | 1.19 | 0.04 | 0.52 |
| 139 | 15.93 | O 84% | 0.40 | 0.96 | 0.32 | 0.56 |
| 140 | 16.13 | O 84% | 0.62 | 0.86 | 0.49 | 0.66 |
| 141 | 16.30 | O 79% | 0.50 | 0.87 | 0.31 | 0.56 |
| 142 | 16.52 | O 74% | 0.83 | 0.51 | 0.44 | 0.59 |
| 143 | 16.65 | O 76% | 0.91 | 0.33 | 0.32 | 0.52 |
| 144 | 16.73 | O 78% | 0.90 | 0.36 | 0.38 | 0.55 |
| 145 | 16.77 | O 70% | 0.63 | 0.66 | 0.51 | 0.60 |
| 146 | 16.85 | O 74% | 0.80 | 0.43 | 0.36 | 0.53 |
| 147 | 17.03 | O 81% | 0.87 | 0.35 | 0.25 | 0.49 |
| 148 | 17.21 | O 73% | 0.69 | 0.40 | 0.52 | 0.53 |
| 149 | 20.93 | O 85% | 0.34 | 0.06 | 0.31 | 0.24 |
| 150 | 21.02 | O 87% | 0.16 | 0.09 | 0.33 | 0.19 |
| 151 | 21.17 | O 87% | 0.10 | 0.07 | 0.15 | 0.11 |
| 152 | 21.39 | O 86% | 0.11 | 0.23 | 0.30 | 0.21 |
| 153 | 21.65 | O 85% | 0.31 | 0.35 | 0.53 | 0.39 |
| 154 | 21.94 | O 84% | 0.40 | 0.32 | 0.64 | 0.45 |
| 155 | 22.26 | O 86% | 0.41 | 0.30 | 0.62 | 0.44 |
| 156 | 22.59 | O 86% | 0.45 | 0.42 | 0.83 | 0.57 |
| 157 | 22.96 | O 91% | −0.21 | 0.26 | 0.04 | 0.03 |
| 158 | 23.06 | O 91% | −0.20 | 0.18 | 0.02 | 0.00 |
| 159 | 23.13 | O 91% | −0.20 | 0.28 | 0.17 | 0.08 |
| 160 | 23.40 | O 88% | 0.14 | 0.33 | 0.26 | 0.24 |
| 161 | 23.49 | O 89% | −0.18 | 0.29 | 0.13 | 0.08 |
| 162 | 23.60 | O 87% | 0.25 | 0.51 | 0.39 | 0.38 |
| 163 | 23.76 | O 87% | 0.38 | 0.48 | 0.36 | 0.41 |
| 164 | 23.87 | O 88% | 0.27 | 0.45 | 0.39 | 0.37 |
| 165 | 24.00 | O 89% | 0.30 | 0.37 | 0.45 | 0.37 |
| 166 | 24.22 | O 90% | 0.21 | 0.30 | 0.40 | 0.30 |
| 167 | 24.54 | O 90% | 0.20 | 0.16 | 0.28 | 0.21 |
| 168 | 24.92 | O 88% | 0.28 | 0.07 | 0.16 | 0.17 |
| 169 | 25.00 | O 88% | 0.29 | 0.38 | 0.30 | 0.32 |
| 170 | 25.41 | O 89% | 0.24 | 0.31 | 0.36 | 0.30 |
| 171 | 25.60 | O 92% | 0.07 | 0.01 | 0.08 | 0.05 |
| 172 | 26.02 | O 93% | −0.11 | 0.02 | 0.06 | −0.01 |
| 173 | 26.14 | O 93% | −0.07 | −0.01 | 0.09 | 0.00 |
| 174 | 26.23 | O 95% | −0.33 | 0.07 | −0.04 | −0.10 |
| 175 | 26.40 | O 90% | 0.12 | −0.03 | −0.01 | 0.03 |
| 176 | 26.49 | O 94% | −0.17 | 0.00 | 0.04 | −0.04 |
| 177 | 26.71 | O 93% | 0.04 | −0.02 | 0.09 | 0.04 |
| 178 | 27.24 | O 95% | 0.44 | −0.22 | −0.12 | 0.04 |
| 179 | 27.42 | O 94% | 0.37 | −0.10 | 0.03 | 0.10 |
| 180 | 27.56 | O 94% | 0.20 | −0.03 | −0.01 | 0.05 |

Over the whole mesh, with the branches numbered by frequency at each wave vector:

| Branch | Range (THz) | Mean γ | Its standard deviation | Heat capacity at 300 K (k) | Mostly |
| --- | --- | --- | --- | --- | --- |
| 1 | 0.10 to 0.78 | 1.22 | 1.76 | 0.999 | Po 76% |
| 2 | 0.20 to 0.85 | 0.60 | 1.15 | 0.999 | Po 80% |
| 3 | 0.38 to 1.00 | 1.16 | 0.85 | 0.999 | Po 80% |
| 4 | 0.60 to 1.05 | 1.17 | 1.07 | 0.998 | Po 84% |
| 5 | 0.67 to 1.16 | 1.76 | 0.84 | 0.998 | Po 80% |
| 6 | 0.76 to 1.22 | 1.95 | 0.64 | 0.998 | Po 78% |
| 7 | 0.93 to 1.28 | 2.15 | 0.64 | 0.997 | Po 80% |
| 8 | 1.00 to 1.33 | 1.75 | 0.72 | 0.997 | Po 78% |
| 9 | 1.07 to 1.39 | 1.65 | 0.53 | 0.997 | Po 75% |
| 10 | 1.12 to 1.46 | 1.72 | 0.60 | 0.996 | Po 74% |
| 11 | 1.17 to 1.55 | 1.49 | 0.55 | 0.996 | Po 74% |
| 12 | 1.21 to 1.62 | 1.42 | 0.45 | 0.996 | Po 68% |
| 13 | 1.29 to 1.66 | 1.36 | 0.44 | 0.995 | Po 67% |
| 14 | 1.35 to 1.72 | 1.33 | 0.50 | 0.995 | Po 63% |
| 15 | 1.42 to 1.77 | 1.14 | 0.49 | 0.994 | Po 60% |
| 16 | 1.54 to 1.83 | 1.04 | 0.49 | 0.994 | Po 64% |
| 17 | 1.59 to 1.89 | 1.11 | 0.64 | 0.993 | Po 61% |
| 18 | 1.67 to 1.92 | 1.33 | 0.51 | 0.993 | Po 66% |
| 19 | 1.77 to 1.94 | 1.28 | 0.43 | 0.993 | Po 66% |
| 20 | 1.82 to 2.05 | 1.24 | 0.43 | 0.992 | Po 58% |
| 21 | 1.87 to 2.11 | 1.22 | 0.49 | 0.992 | Po 48% |
| 22 | 1.92 to 2.19 | 1.28 | 0.50 | 0.991 | Po 45% |
| 23 | 1.96 to 2.23 | 1.26 | 0.52 | 0.990 | Po 42% |
| 24 | 2.00 to 2.28 | 1.34 | 0.59 | 0.990 | Po 38% |
| 25 | 2.11 to 2.35 | 1.36 | 0.41 | 0.989 | O 38% |
| 26 | 2.23 to 2.47 | 0.97 | 0.41 | 0.988 | Po 38% |
| 27 | 2.28 to 2.55 | 1.14 | 0.37 | 0.987 | Po 41% |
| 28 | 2.42 to 2.66 | 1.25 | 0.31 | 0.987 | O 37% |
| 29 | 2.48 to 2.71 | 1.20 | 0.26 | 0.986 | Po 42% |
| 30 | 2.58 to 2.80 | 1.17 | 0.26 | 0.985 | Po 45% |
| 31 | 2.64 to 2.83 | 1.17 | 0.25 | 0.984 | Po 52% |
| 32 | 2.67 to 2.91 | 1.18 | 0.30 | 0.984 | Po 53% |
| 33 | 2.70 to 2.96 | 1.20 | 0.25 | 0.983 | Po 58% |
| 34 | 2.79 to 3.06 | 1.22 | 0.23 | 0.982 | Po 64% |
| 35 | 2.82 to 3.13 | 1.19 | 0.28 | 0.981 | Po 60% |
| 36 | 2.90 to 3.16 | 1.15 | 0.23 | 0.981 | Po 59% |
| 37 | 3.00 to 3.20 | 1.04 | 0.21 | 0.980 | Po 60% |
| 38 | 3.07 to 3.24 | 0.96 | 0.22 | 0.979 | Po 53% |
| 39 | 3.13 to 3.28 | 0.89 | 0.17 | 0.978 | Po 51% |
| 40 | 3.21 to 3.35 | 0.91 | 0.17 | 0.977 | Po 49% |
| 41 | 3.28 to 3.40 | 0.90 | 0.17 | 0.977 | Po 48% |
| 42 | 3.33 to 3.47 | 0.90 | 0.19 | 0.976 | Po 47% |
| 43 | 3.39 to 3.52 | 0.94 | 0.18 | 0.975 | Po 47% |
| 44 | 3.43 to 3.56 | 0.95 | 0.22 | 0.974 | Po 47% |
| 45 | 3.48 to 3.63 | 0.91 | 0.23 | 0.974 | Po 51% |
| 46 | 3.52 to 3.69 | 0.86 | 0.25 | 0.973 | Po 47% |
| 47 | 3.60 to 3.81 | 0.80 | 0.22 | 0.971 | Po 45% |
| 48 | 3.68 to 3.86 | 0.75 | 0.25 | 0.970 | Po 38% |
| 49 | 3.75 to 3.95 | 0.67 | 0.24 | 0.969 | O 42% |
| 50 | 3.86 to 4.04 | 0.57 | 0.20 | 0.967 | O 44% |
| 51 | 3.93 to 4.09 | 0.63 | 0.21 | 0.966 | O 44% |
| 52 | 4.03 to 4.14 | 0.64 | 0.17 | 0.965 | O 45% |
| 53 | 4.09 to 4.22 | 0.63 | 0.17 | 0.964 | O 45% |
| 54 | 4.17 to 4.29 | 0.65 | 0.18 | 0.963 | O 43% |
| 55 | 4.23 to 4.36 | 0.62 | 0.18 | 0.962 | O 47% |
| 56 | 4.31 to 4.50 | 0.76 | 0.30 | 0.960 | O 46% |
| 57 | 4.36 to 4.54 | 0.75 | 0.17 | 0.959 | O 41% |
| 58 | 4.40 to 4.60 | 0.79 | 0.15 | 0.958 | O 42% |
| 59 | 4.45 to 4.66 | 0.79 | 0.16 | 0.957 | O 46% |
| 60 | 4.48 to 4.73 | 0.75 | 0.16 | 0.956 | O 50% |
| 61 | 4.57 to 4.81 | 0.68 | 0.17 | 0.955 | O 53% |
| 62 | 4.61 to 4.90 | 0.76 | 0.19 | 0.954 | O 55% |
| 63 | 4.67 to 4.97 | 0.75 | 0.17 | 0.952 | O 55% |
| 64 | 4.79 to 5.02 | 0.70 | 0.20 | 0.951 | O 56% |
| 65 | 4.82 to 5.10 | 0.69 | 0.15 | 0.949 | O 55% |
| 66 | 4.87 to 5.15 | 0.68 | 0.16 | 0.948 | O 54% |
| 67 | 4.92 to 5.19 | 0.67 | 0.14 | 0.947 | O 54% |
| 68 | 5.06 to 5.29 | 0.69 | 0.17 | 0.945 | O 55% |
| 69 | 5.17 to 5.33 | 0.66 | 0.14 | 0.944 | O 53% |
| 70 | 5.22 to 5.40 | 0.59 | 0.12 | 0.942 | O 55% |
| 71 | 5.29 to 5.51 | 0.58 | 0.13 | 0.940 | O 61% |
| 72 | 5.41 to 5.60 | 0.51 | 0.10 | 0.938 | O 62% |
| 73 | 5.46 to 5.65 | 0.48 | 0.12 | 0.936 | O 64% |
| 74 | 5.60 to 5.79 | 0.57 | 0.09 | 0.934 | O 62% |
| 75 | 5.68 to 5.89 | 0.47 | 0.09 | 0.932 | O 63% |
| 76 | 5.73 to 5.95 | 0.50 | 0.09 | 0.930 | O 65% |
| 77 | 5.81 to 6.04 | 0.54 | 0.11 | 0.928 | O 66% |
| 78 | 5.89 to 6.12 | 0.51 | 0.09 | 0.926 | O 66% |
| 79 | 5.99 to 6.19 | 0.58 | 0.12 | 0.924 | O 68% |
| 80 | 6.20 to 6.41 | 0.63 | 0.12 | 0.919 | O 69% |
| 81 | 6.42 to 6.57 | 0.29 | 0.06 | 0.915 | O 71% |
| 82 | 6.51 to 6.80 | 0.07 | 0.15 | 0.910 | O 74% |
| 83 | 6.65 to 6.93 | 0.04 | 0.10 | 0.907 | O 70% |
| 84 | 6.71 to 7.05 | 0.14 | 0.11 | 0.904 | O 68% |
| 85 | 7.03 to 7.14 | 0.20 | 0.17 | 0.899 | O 71% |
| 86 | 7.12 to 7.28 | 0.19 | 0.13 | 0.897 | O 69% |
| 87 | 7.20 to 7.36 | 0.27 | 0.08 | 0.895 | O 64% |
| 88 | 7.23 to 7.39 | 0.26 | 0.11 | 0.894 | O 66% |
| 89 | 7.31 to 7.44 | 0.22 | 0.08 | 0.892 | O 68% |
| 90 | 7.39 to 7.53 | 0.25 | 0.09 | 0.890 | O 66% |
| 91 | 7.47 to 7.63 | 0.20 | 0.06 | 0.887 | O 69% |
| 92 | 7.53 to 7.73 | 0.21 | 0.05 | 0.884 | O 61% |
| 93 | 7.59 to 8.05 | 0.23 | 0.06 | 0.878 | O 66% |
| 94 | 7.66 to 8.08 | 0.20 | 0.05 | 0.877 | O 68% |
| 95 | 7.73 to 8.14 | 0.20 | 0.07 | 0.875 | O 66% |
| 96 | 8.02 to 8.17 | 0.26 | 0.07 | 0.871 | O 71% |
| 97 | 8.09 to 8.31 | 0.28 | 0.10 | 0.869 | O 70% |
| 98 | 8.17 to 8.39 | 0.28 | 0.09 | 0.866 | O 73% |
| 99 | 8.27 to 8.46 | 0.30 | 0.07 | 0.863 | O 71% |
| 100 | 8.35 to 8.58 | 0.32 | 0.09 | 0.861 | O 70% |
| 101 | 8.41 to 8.63 | 0.38 | 0.07 | 0.858 | O 70% |
| 102 | 8.50 to 8.72 | 0.39 | 0.05 | 0.855 | O 72% |
| 103 | 8.64 to 8.86 | 0.37 | 0.05 | 0.851 | O 67% |
| 104 | 8.74 to 9.01 | 0.37 | 0.07 | 0.848 | O 68% |
| 105 | 8.90 to 9.28 | 0.32 | 0.05 | 0.842 | O 72% |
| 106 | 9.00 to 9.40 | 0.24 | 0.05 | 0.838 | O 71% |
| 107 | 9.07 to 9.41 | 0.25 | 0.06 | 0.836 | O 71% |
| 108 | 9.20 to 9.47 | 0.33 | 0.09 | 0.833 | O 73% |
| 109 | 9.34 to 9.54 | 0.45 | 0.13 | 0.829 | O 71% |
| 110 | 9.44 to 9.68 | 0.54 | 0.13 | 0.825 | O 74% |
| 111 | 9.51 to 9.71 | 0.52 | 0.13 | 0.823 | O 71% |
| 112 | 9.63 to 9.83 | 0.59 | 0.10 | 0.819 | O 78% |
| 113 | 9.74 to 9.91 | 0.52 | 0.11 | 0.817 | O 73% |
| 114 | 9.87 to 10.02 | 0.48 | 0.10 | 0.813 | O 74% |
| 115 | 10.12 to 10.32 | 0.83 | 0.11 | 0.804 | O 86% |
| 116 | 10.27 to 10.45 | 0.68 | 0.12 | 0.800 | O 83% |
| 117 | 10.32 to 10.53 | 0.72 | 0.11 | 0.797 | O 85% |
| 118 | 10.41 to 10.65 | 0.72 | 0.06 | 0.794 | O 84% |
| 119 | 10.56 to 10.88 | 0.69 | 0.12 | 0.789 | O 82% |
| 120 | 10.61 to 11.05 | 0.70 | 0.05 | 0.786 | O 82% |
| 121 | 11.49 to 12.19 | 0.50 | 0.14 | 0.747 | O 90% |
| 122 | 11.69 to 12.31 | 0.56 | 0.08 | 0.742 | O 90% |
| 123 | 11.80 to 12.41 | 0.54 | 0.07 | 0.737 | O 90% |
| 124 | 11.85 to 12.49 | 0.64 | 0.05 | 0.734 | O 90% |
| 125 | 12.61 to 12.90 | 0.59 | 0.02 | 0.715 | O 74% |
| 126 | 12.68 to 12.91 | 0.59 | 0.03 | 0.713 | O 75% |
| 127 | 12.72 to 12.98 | 0.62 | 0.02 | 0.711 | O 75% |
| 128 | 12.88 to 13.02 | 0.61 | 0.02 | 0.708 | O 78% |
| 129 | 13.69 to 14.16 | 0.74 | 0.04 | 0.671 | O 79% |
| 130 | 13.72 to 14.21 | 0.75 | 0.06 | 0.669 | O 78% |
| 131 | 13.76 to 14.29 | 0.69 | 0.08 | 0.666 | O 77% |
| 132 | 13.83 to 14.79 | 0.56 | 0.07 | 0.656 | O 80% |
| 133 | 14.47 to 14.95 | 0.55 | 0.03 | 0.644 | O 73% |
| 134 | 14.71 to 15.16 | 0.60 | 0.04 | 0.636 | O 73% |
| 135 | 14.87 to 15.28 | 0.58 | 0.04 | 0.630 | O 73% |
| 136 | 15.27 to 15.42 | 0.59 | 0.03 | 0.619 | O 79% |
| 137 | 15.37 to 15.53 | 0.55 | 0.04 | 0.615 | O 78% |
| 138 | 15.50 to 15.80 | 0.57 | 0.02 | 0.608 | O 82% |
| 139 | 15.72 to 16.00 | 0.54 | 0.02 | 0.600 | O 80% |
| 140 | 15.90 to 16.24 | 0.57 | 0.05 | 0.592 | O 77% |
| 141 | 16.07 to 16.39 | 0.58 | 0.04 | 0.587 | O 82% |
| 142 | 16.16 to 16.53 | 0.59 | 0.02 | 0.582 | O 79% |
| 143 | 16.43 to 16.68 | 0.55 | 0.02 | 0.575 | O 76% |
| 144 | 16.60 to 16.76 | 0.54 | 0.03 | 0.571 | O 71% |
| 145 | 16.68 to 16.79 | 0.54 | 0.03 | 0.569 | O 69% |
| 146 | 16.70 to 16.89 | 0.50 | 0.02 | 0.567 | O 69% |
| 147 | 16.87 to 17.01 | 0.50 | 0.01 | 0.561 | O 70% |
| 148 | 17.22 to 17.41 | 0.47 | 0.03 | 0.546 | O 72% |
| 149 | 20.69 to 20.93 | 0.22 | 0.01 | 0.428 | O 85% |
| 150 | 20.74 to 21.02 | 0.20 | 0.01 | 0.425 | O 86% |
| 151 | 20.79 to 21.26 | 0.18 | 0.04 | 0.420 | O 85% |
| 152 | 20.94 to 21.45 | 0.18 | 0.04 | 0.415 | O 86% |
| 153 | 21.57 to 21.70 | 0.34 | 0.05 | 0.401 | O 86% |
| 154 | 21.81 to 21.95 | 0.41 | 0.06 | 0.393 | O 85% |
| 155 | 22.26 to 22.69 | 0.41 | 0.03 | 0.373 | O 87% |
| 156 | 22.59 to 22.86 | 0.45 | 0.06 | 0.367 | O 87% |
| 157 | 22.97 to 23.29 | 0.21 | 0.12 | 0.355 | O 88% |
| 158 | 23.07 to 23.41 | 0.19 | 0.14 | 0.352 | O 88% |
| 159 | 23.14 to 23.49 | 0.22 | 0.10 | 0.349 | O 89% |
| 160 | 23.41 to 23.64 | 0.28 | 0.07 | 0.344 | O 88% |
| 161 | 23.50 to 23.71 | 0.19 | 0.06 | 0.342 | O 88% |
| 162 | 23.61 to 23.83 | 0.29 | 0.09 | 0.339 | O 88% |
| 163 | 23.71 to 23.92 | 0.34 | 0.07 | 0.336 | O 87% |
| 164 | 23.80 to 24.05 | 0.33 | 0.07 | 0.333 | O 88% |
| 165 | 24.00 to 24.21 | 0.32 | 0.03 | 0.328 | O 88% |
| 166 | 24.17 to 24.38 | 0.33 | 0.02 | 0.323 | O 89% |
| 167 | 24.42 to 24.56 | 0.25 | 0.03 | 0.318 | O 89% |
| 168 | 24.51 to 24.92 | 0.16 | 0.01 | 0.311 | O 88% |
| 169 | 24.93 to 25.18 | 0.20 | 0.06 | 0.303 | O 90% |
| 170 | 25.17 to 25.43 | 0.19 | 0.08 | 0.297 | O 90% |
| 171 | 25.39 to 25.62 | −0.01 | 0.04 | 0.291 | O 93% |
| 172 | 25.89 to 26.08 | 0.03 | 0.02 | 0.279 | O 93% |
| 173 | 26.05 to 26.19 | 0.03 | 0.04 | 0.276 | O 92% |
| 174 | 26.16 to 26.31 | −0.03 | 0.03 | 0.273 | O 93% |
| 175 | 26.28 to 26.41 | −0.01 | 0.02 | 0.270 | O 92% |
| 176 | 26.45 to 26.52 | −0.05 | 0.01 | 0.267 | O 94% |
| 177 | 26.59 to 26.72 | 0.03 | 0.01 | 0.263 | O 94% |
| 178 | 27.22 to 27.31 | 0.04 | 0.00 | 0.249 | O 95% |
| 179 | 27.41 to 27.44 | 0.10 | 0.00 | 0.245 | O 94% |
| 180 | 27.55 to 27.60 | 0.06 | 0.00 | 0.242 | O 94% |

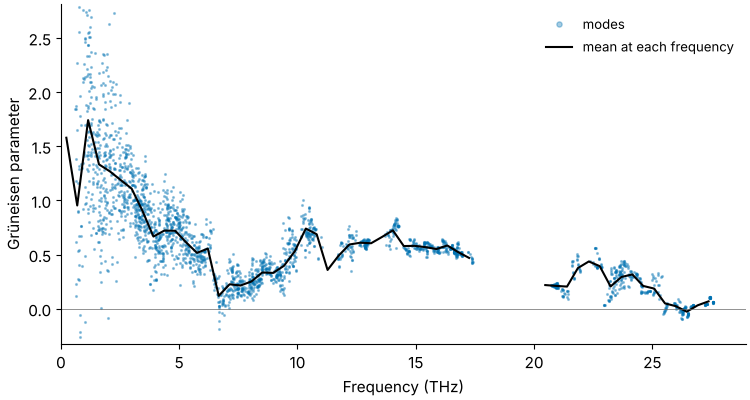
The volume Grüneisen parameters of 2,500 modes of S3 picked at random from the mesh, of which 26 lie outside the plot. A positive one softens as the crystal swells. Modes with a negative one hold 1.9% of the heat capacity at 300 K.

#### Expansion to first order

Warming at a fixed cell builds up a thermal pressure, positive in compression, whose slope with temperature is Σ c·γᵢ/V over the modes, where c is a mode's heat capacity. Letting the cell yield turns that into α = S·Σ c·γ/V. At 300 K, Cv = 2.3402 k per atom and V = 16.718 Å³ per atom, so Cv/V = 1.9327 MPa/K.

| Direction | γ, weighted by heat capacity | Thermal pressure's slope (MPa/K) | α (10⁻⁶/K) |
| --- | --- | --- | --- |
| xx | 0.434 | 0.838 | −23.45 |
| yy | 0.786 | 1.518 | 20.33 |
| zz | 0.950 | 1.836 | 36.88 |
| yz | 0.109 | 0.211 | 13.20 |
| xz | −0.242 | −0.467 | −6.87 |
| xy | −0.372 | −0.720 | −34.62 |

The first three add up to a volume coefficient of 33.8×10⁻⁶/K, and the shears are engineering strains. The tensor's principal values are −29.5, 22.6, 40.7×10⁻⁶/K. Zero-point motion alone swells the static cell by 0.61% in volume. The heat capacity at constant pressure adds T·V·α·C·α, which is 0.0399 k per atom at 300 K.

| T (K) | γ = αBV/Cv | α along a (10⁻⁶/K) | along b | along c | α volume | Volume over the static one (%) | Cp (J/(K mol of atoms)) |
| --- | --- | --- | --- | --- | --- | --- | --- |
| 30 | 0.960 | −30.24 | 12.60 | 22.49 | 7.34 | 0.619 | 2.959 |
| 40 | 0.981 | −30.49 | 13.62 | 25.00 | 10.95 | 0.629 | 4.323 |
| 50 | 0.962 | −30.07 | 14.24 | 26.73 | 13.94 | 0.641 | 5.614 |
| 75 | 0.887 | −28.67 | 15.14 | 29.42 | 19.28 | 0.683 | 8.429 |
| 100 | 0.828 | −27.50 | 15.68 | 31.00 | 22.81 | 0.736 | 10.702 |
| 125 | 0.787 | −26.58 | 16.09 | 32.11 | 25.39 | 0.796 | 12.551 |
| 150 | 0.757 | −25.85 | 16.41 | 32.95 | 27.41 | 0.863 | 14.089 |
| 200 | 0.717 | −24.78 | 16.92 | 34.16 | 30.36 | 1.008 | 16.526 |
| 250 | 0.689 | −24.07 | 17.29 | 34.99 | 32.37 | 1.165 | 18.371 |
| 300 | 0.669 | −23.60 | 17.56 | 35.58 | 33.77 | 1.330 | 19.789 |
| 350 | 0.654 | −23.29 | 17.76 | 36.02 | 34.76 | 1.502 | 20.887 |
| 400 | 0.643 | −23.07 | 17.91 | 36.34 | 35.49 | 1.677 | 21.746 |
| 450 | 0.634 | −22.91 | 18.03 | 36.58 | 36.04 | 1.856 | 22.425 |
| 500 | 0.628 | −22.79 | 18.12 | 36.77 | 36.45 | 2.038 | 22.971 |
| 600 | 0.619 | −22.63 | 18.24 | 37.04 | 37.02 | 2.405 | 23.789 |
| 700 | 0.613 | −22.54 | 18.33 | 37.21 | 37.39 | 2.777 | 24.371 |

Under 30 K the mesh is too coarse for the few modes that count. By 800 K the strain from warming has passed 1.7% in the mean or 3% in one direction, and a theory of first order gives no value.

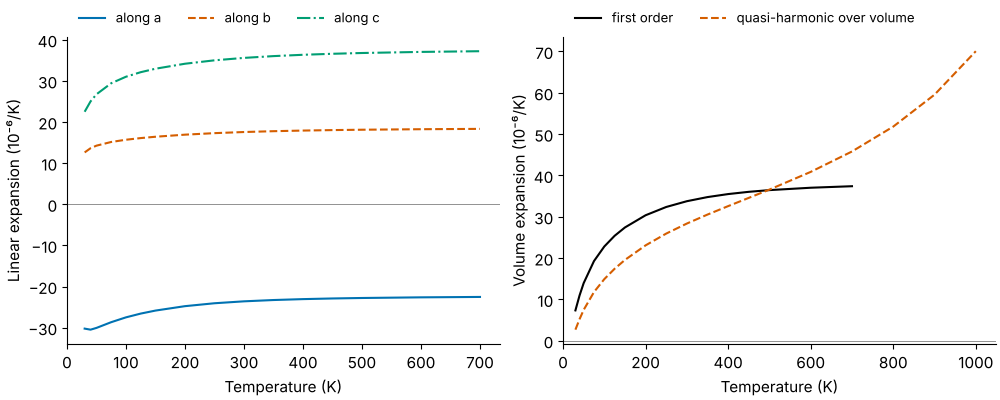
The coefficients of thermal expansion of S3, along the conventional cell's axes to first order (left) and of its volume (right). The first-order curves end before the strain from warming passes 1.7% in the mean or 3% in one direction. The quasi-harmonic curve ends where its least free energy leaves the volumes in the fit, or at 1,000 K.

#### The quasi-harmonic approximation over volume

At each of these volumes the cell's shape and the atoms were relaxed in the static potential, and the phonons were calculated again. Energies are in meV per atom, the static one being measured from the static minimum.

| Change (%) | Volume (Å³/atom) | Static energy | Static pressure (GPa) | Lowest mode (THz) | Mean (THz) | Phonons' free energy at 0 K | 300 K | 600 K | 900 K | In the fit |
| --- | --- | --- | --- | --- | --- | --- | --- | --- | --- | --- |
| 0.0 | 16.718 | 0.00 | 0.000 | 0.10 | 9.988 | 61.96 | 19.88 | −85.89 | −228.57 | yes |
| 1.0 | 16.885 | 0.19 | −0.366 | 0.11 | 9.953 | 61.74 | 19.45 | −86.66 | −229.69 | yes |
| 2.0 | 17.052 | 0.76 | −0.715 | 0.11 | 9.921 | 61.55 | 19.10 | −87.26 | −230.57 | yes |
| 3.5 | 17.303 | 2.25 | −1.185 | 0.11 | 9.873 | 61.25 | 18.45 | −88.44 | −232.31 | yes |
| 5.0 | 17.554 | 4.41 | −1.570 | 0.10 | 9.828 | 60.97 | 17.66 | −89.91 | −234.48 | yes |
| 7.0 | 17.888 | 8.15 | −1.977 | 0.07 | 9.779 | 60.67 | 16.67 | −91.79 | −237.27 | yes |
| 9.5 | 18.306 | 12.52 | −2.441 | 0.01 | 9.703 | 60.19 | 15.69 | −93.57 | −239.89 | no |

The scan's 2 volumes below the static one aren't shown, and the fit uses 2 of them.

Modes that are imaginary or under 0.1 THz are left out of the sums, and take their entropy with them. So the fit uses the longest run of volumes round the static one in which a real lowest mode keeps a third of its frequency, the share that is left out changes by under 0.05%, the cell relaxed, and the results lie on smooth curves.

The static energy is fitted by a third-order Birch–Murnaghan curve, which gives the calculated pressures within 0.04 GPa, and the phonons' free energy by a parabola, which misses it at 300 K by at most 0.048 meV per atom. Their sum F is least at the equilibrium volume. There B = V·∂²F/∂V², α = (∂s/∂V)/B with s the entropy, and Cp = Cv + T·V·B·α².

| T (K) | Volume (Å³/atom) | B (GPa) | α volume (10⁻⁶/K) | The same to first order | Cp (J/(K mol of atoms)) |
| --- | --- | --- | --- | --- | --- |
| 0 | 16.8065 | 38.3 | 0.0 | 0.0 | 0.000 |
| 50 | 16.8084 | 37.9 | 7.5 | 13.9 | 5.607 |
| 75 | 16.8125 | 37.5 | 11.8 | 19.3 | 8.402 |
| 100 | 16.8182 | 37.2 | 14.9 | 22.8 | 10.654 |
| 125 | 16.8249 | 36.8 | 17.4 | 25.4 | 12.482 |
| 150 | 16.8328 | 36.4 | 19.6 | 27.4 | 13.998 |
| 200 | 16.8509 | 35.6 | 23.1 | 30.4 | 16.391 |
| 250 | 16.8716 | 34.7 | 25.9 | 32.4 | 18.192 |
| 300 | 16.8945 | 33.9 | 28.4 | 33.8 | 19.567 |
| 350 | 16.9194 | 33.0 | 30.5 | 34.8 | 20.624 |
| 400 | 16.9461 | 32.1 | 32.6 | 35.5 | 21.444 |
| 450 | 16.9746 | 31.2 | 34.6 | 36.0 | 22.089 |
| 500 | 17.0047 | 30.3 | 36.6 | 36.4 | 22.604 |
| 600 | 17.0706 | 28.3 | 40.9 | 37.0 | 23.373 |
| 700 | 17.1447 | 26.3 | 45.8 | 37.4 | 23.929 |
| 800 | 17.2285 | 24.2 | 51.8 | none | 24.378 |
| 900 | 17.3245 | 21.9 | 59.5 | none | 24.787 |
| 1000 | 17.4366 | 19.4 | 70.1 | none | 25.219 |

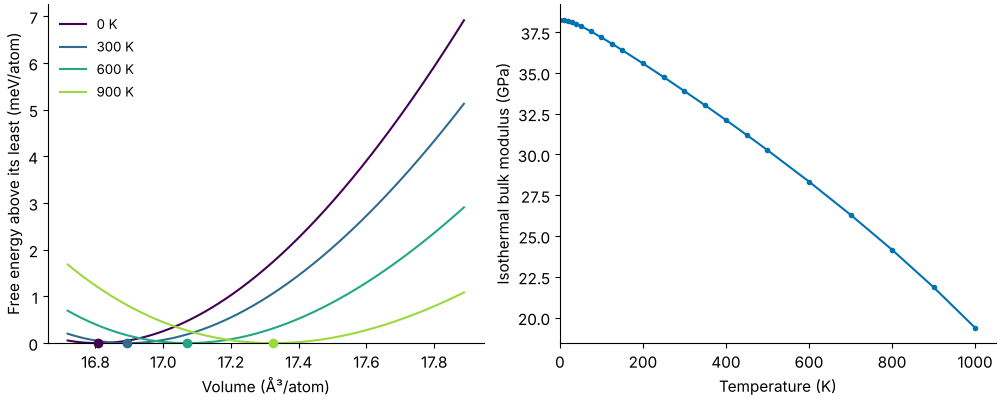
The fitted quasi-harmonic free energy of S3 against volume, each curve measured from its own lowest value, with a dot on each minimum that lies inside the range (left). The bulk modulus is the curvature at the minimum (right). Volumes below the static one aren't shown.

#### Error bars

The first-order calculation was repeated with a supercell of 240 atoms, a mesh of 10×4×2 and strains of ±1.0%. Its lowest mode is 0.29i THz. At 300 K the two runs give the following.

| Run | α along a (10⁻⁶/K) | along b | along c | α volume | γ = αBV/Cv | Static B (GPa) | Cp (J/(K mol of atoms)) | Entropy (J/(K mol of atoms)) |
| --- | --- | --- | --- | --- | --- | --- | --- | --- |
| Main | −23.60 | 17.56 | 35.58 | 33.77 | 0.67 | 38.28 | 19.79 | 25.92 |
| Repeated | −27.95 | 22.33 | 30.80 | 27.28 | 0.54 | 38.50 | 19.66 | 25.95 |

The fit over volume was repeated without an outer volume.

| Fit | B (GPa) | α volume (10⁻⁶/K) |
| --- | --- | --- |
| All volumes | 33.88 | 28.36 |
| Without the smallest | 34.12 | 27.79 |
| Without the largest | 33.80 | 28.45 |

The potential was tested against r²SCAN+rVV10 in a cell of 60 atoms of S3, at rest and with every atom moved at random by about 0.06 Å along each axis, one way and then the opposite way. The part of the forces that changes sign is harmonic, and the part that keeps its sign is anharmonic.

| Part | DFT's rms force (eV/Å) | The potential's over DFT's, by least squares | Rms miss |
| --- | --- | --- | --- |
| Harmonic | 1.5187 | 0.96 | 6% |
| Anharmonic | 0.5240 | 0.95 | 6% |

Scaling each set of constants to match DFT gives a further row. The expansion goes as the cubic constants over the square of the harmonic ones, γ as their plain ratio, B as the harmonic ones, and the entropy as −1.5R times their logarithm.

| Value | Source | Arithmetic | Change |
| --- | --- | --- | --- |
| Volume expansion, first order (10⁻⁶/K) | supercell, mesh and strain | 27.28 − 33.77 | −6.49 |
| Volume expansion, first order (10⁻⁶/K) | the two theories | 28.36 − 33.77 | −5.41 |
| Volume expansion, first order (10⁻⁶/K) | the potential against DFT | 33.77 × (0.96²/0.95 − 1) | −1.01 |
| Volume expansion, quasi-harmonic over volume (10⁻⁶/K) | the two theories | 33.77 − 28.36 | 5.41 |
| Volume expansion, quasi-harmonic over volume (10⁻⁶/K) | the fit's range | 27.79 − 28.36 | −0.57 |
| Volume expansion, quasi-harmonic over volume (10⁻⁶/K) | the potential against DFT | 28.36 × (0.96²/0.95 − 1) | −0.85 |
| Grüneisen parameter, αBV/Cv | supercell, mesh and strain | 0.54 − 0.67 | −0.13 |
| Grüneisen parameter, αBV/Cv | the two theories | −5.41 × 0.0198, which is BV/Cv in 10⁶ K | −0.11 |
| Grüneisen parameter, αBV/Cv | the potential against DFT | 0.67 × (0.96/0.95 − 1) | 0.01 |
| Cp (J/(K mol of atoms)) | supercell, mesh and strain | 19.66 − 19.79 | −0.13 |
| Cp (J/(K mol of atoms)) | the expansion's bar | 2 × 8.51/92.74 × 0.33, which is Cp − Cv; 92.74 is the sum of the principal expansions without their signs | 0.06 |
| Vibrational entropy (J/(K mol of atoms)) | supercell, mesh and strain | 25.95 − 25.92 | 0.03 |
| Vibrational entropy (J/(K mol of atoms)) | the potential against DFT | 1.5R × ln 0.96 | −0.51 |
| Static bulk modulus (GPa) | supercell, mesh and strain | 38.50 − 38.28 | 0.22 |
| Static bulk modulus (GPa) | the potential against DFT | 38.28 × (1/0.96 − 1) | 1.60 |
| Bulk modulus, quasi-harmonic over volume (GPa) | the fit's range | 34.12 − 33.88 | 0.24 |
| Bulk modulus, quasi-harmonic over volume (GPa) | the potential against DFT | 33.88 × (1/0.96 − 1) | 1.41 |

A value's bar is the root of the sum of the squares of its changes, and at least one in the last place that is printed.

### The polymorph's values

| At 300 K | Value | Error bar | The bar covers |
| --- | --- | --- | --- |
| Volume expansion, first order (10⁻⁶/K) | 33.8 | ±8.5 | supercell, mesh and strain; the two theories; the potential against DFT |
| Volume expansion, quasi-harmonic over volume (10⁻⁶/K) | 28.4 | ±5.5 | the two theories; the fit's range; the potential against DFT |
| Grüneisen parameter, αBV/Cv | 0.67 | ±0.17 | supercell, mesh and strain; the two theories; the potential against DFT |
| Cp (J/(K mol of atoms)) | 19.79 | ±0.14 | supercell, mesh and strain; the expansion's bar |
| Vibrational entropy (J/(K mol of atoms)) | 25.92 | ±0.51 | supercell, mesh and strain; the potential against DFT |
| Static bulk modulus (GPa) | 38.3 | ±1.6 | supercell, mesh and strain; the potential against DFT |
| Bulk modulus, quasi-harmonic over volume (GPa) | 33.9 | ±1.4 | the fit's range; the potential against DFT |
| Cp (J/(g K)) | 0.300 | ±0.002 | supercell, mesh and strain; the expansion's bar |
| Debye temperature of the hot limit, from the mean square frequency (K) | 788 | not calculated | nothing |

The linear expansion of S3 at 300 K, to first order and in 10⁻⁶/K, is:

| Run | Along a | Along b | Along c | Least principal value | Middle | Greatest |
| --- | --- | --- | --- | --- | --- | --- |
| Main | −23.6 | 17.6 | 35.6 | −29.5 | 22.6 | 40.7 |
| Repeated with other settings | −27.9 | 22.3 | 30.8 | −29.0 | 24.3 | 31.9 |

No bar covers anharmonicity beyond the quasi-harmonic level or the functional's error. The test against DFT enters only as overall ratios of the forces in a fixed cell, and strains nothing, so the potential's error can be far over these bars, most of all in the bulk modulus. Even at 100 K the two routes give 22.8 and 14.9 × 10⁻⁶/K for S3, so their difference may be partly numerical. For these phonons DFT's structure of S3 was relaxed afresh in PET-MAD, which changed it by −2.4% in volume and up to 0.42 Å in an atom's place. The phonons are those of the result, which can differ from the search's structure too. No separate long-range electric term is added to the phonons, so the splitting of longitudinal from transverse optical modes is missing at Γ and rough near it. Values above room temperature assume that the phase survives. The electrons' heat capacity is left out.

## Thermal conductivity of the lattice of polymorph S3

The potential here is PET-MAD (pet-mad-s v1.6.0), an open one that learned r²SCAN and covers these elements. It has no spin–orbit coupling, and no bar covers that. Po is given a mass of 208.98, and the heat and damage of radioactive decay are left out.

Phonons carry heat in two ways. Each mode travels as a particle until it is scattered, which gives κ = Σ c·v·v·τ/V from its heat capacity c, group velocity v and lifetime τ. Where branches lie closer together than their widths, heat also passes between them like a wave. That second part, the coherence, comes from the terms of the Green–Kubo formula that join two different branches at one wave vector, each weighted by a Lorentzian of their difference in frequency with the sum of their widths. It is negligible in simple crystals, but its share grows with temperature, and it can dominate in large or soft cells. Both need the modes' widths, and so the cubic part of the energy.

### Polymorph S3

The structure (60 atoms in the primitive cell) is at rest in the potential, and its harmonic constants come from a supercell of 420 atoms.

#### How anharmonic it is

Six supercells were drawn at each temperature from the harmonic phonons' own distribution of displacements, with zero-point motion and without modes under 0.3 THz. The measure is the rms of the force that the harmonic constants miss, over the rms of the whole force. Perturbation theory is taken here to be rough where that passes 0.4.

| T (K) | All atoms | O | Ge | Po |
| --- | --- | --- | --- | --- |
| 100 | 0.192 | 0.182 | 0.205 | 0.207 |
| 300 | 0.273 | 0.275 | 0.268 | 0.280 |
| 600 | 0.367 | 0.383 | 0.334 | 0.388 |

#### Third-order force constants

Each atom of the primitive cell was moved by ±0.03 Å along each axis, together with each atom within 5.42 Å of it, in a supercell of 180 atoms. That took 89,280 supercells. From the force F on a third atom, Φ = −[F(+,+) − F(+,−) − F(−,+) + F(−,−)]/(4h²), where h is the step. The constants were kept for the 50,718 ordered sets of three atoms, the first in the primitive cell, that all lie within that range of one another. They should not depend on the order of the three, and averaging over the orders changed them by 0.22%. They should also sum to zero over any one atom, since moving the whole crystal costs nothing. The cut-off breaks that rule slightly, and restoring it changed them by 0.99%.

#### Widths

A mode decays into two others, or merges with one, at a rate given by the golden rule, and its width is that rate over 2π. The sum runs over a mesh of 96 wave vectors, of which 50 are distinct, with tetrahedra for the conservation of energy. Natural isotopes add a width that doesn't depend on temperature. Widths here are full widths in THz, and a lifetime is τ = 1/(2π × width). These are the optical modes at Γ. The rule fails for a mode that is wider than its frequency, and overstates the isotopes' width in a flat branch. No separate long-range electric term is added to the phonons, so the splitting of longitudinal from transverse optical modes is missing at Γ and rough near it.

| Mode | THz | Width at 100 K | 300 K | 600 K | From isotopes | Lifetime at 300 K (ps) |
| --- | --- | --- | --- | --- | --- | --- |
| 4 | 0.65 | 0.0932 | 0.2932 | 0.5893 | 0.0000 | 0.543 |
| 5 | 0.71 | 0.0419 | 0.1343 | 0.2709 | 0.0000 | 1.19 |
| 6 | 0.92 | 0.0602 | 0.1893 | 0.3807 | 0.0000 | 0.841 |
| 7 | 0.93 | 0.0635 | 0.2006 | 0.4039 | 0.0000 | 0.793 |
| 8 | 1.04 | 0.2001 | 0.6261 | overdamped | 0.0000 | 0.254 |
| 9 | 1.12 | 0.0462 | 0.1477 | 0.2978 | 0.0000 | 1.08 |
| 10 | 1.14 | 0.0129 | 0.0429 | 0.0870 | 0.0000 | 3.71 |
| 11 | 1.17 | 0.0476 | 0.1521 | 0.3067 | 0.0000 | 1.05 |
| 12 | 1.19 | 0.0192 | 0.0630 | 0.1275 | 0.0000 | 2.53 |
| 13 | 1.29 | 0.0520 | 0.1663 | 0.3356 | 0.0000 | 0.957 |
| 14 | 1.43 | 0.3789 | 1.1671 | overdamped | 0.0001 | 0.136 |
| 15 | 1.56 | 0.0487 | 0.1563 | 0.3153 | 0.0000 | 1.02 |
| 16 | 1.59 | 0.0916 | 0.2876 | 0.5787 | 0.0000 | 0.553 |
| 17 | 1.68 | 0.1656 | 0.5156 | 1.0361 | 0.0001 | 0.309 |
| 18 | 1.79 | 0.0677 | 0.2163 | 0.4364 | 0.0000 | 0.736 |
| 19 | 1.82 | 0.1305 | 0.4138 | 0.8337 | 0.0001 | 0.385 |
| 20 | 1.86 | 0.2057 | 0.6418 | 1.2902 | 0.0001 | 0.248 |
| 21 | 1.90 | 0.0821 | 0.2590 | 0.5217 | 0.0000 | 0.614 |
| 22 | 1.94 | 0.1205 | 0.3749 | 0.7536 | 0.0001 | 0.424 |
| 23 | 2.05 | 0.0628 | 0.2005 | 0.4044 | 0.0001 | 0.793 |
| 24 | 2.10 | 0.0551 | 0.1785 | 0.3609 | 0.0001 | 0.891 |
| 25 | 2.19 | 0.1350 | 0.4180 | 0.8396 | 0.0001 | 0.381 |
| 26 | 2.22 | 0.0421 | 0.1356 | 0.2738 | 0.0001 | 1.17 |
| 27 | 2.27 | 0.3799 | 1.1679 | overdamped | 0.0001 | 0.136 |
| 28 | 2.42 | 0.2380 | 0.7292 | 1.4638 | 0.0002 | 0.218 |
| 29 | 2.47 | 0.2260 | 0.6943 | 1.3939 | 0.0004 | 0.229 |
| 30 | 2.73 | 0.1125 | 0.3481 | 0.6995 | 0.0004 | 0.457 |
| 31 | 2.79 | 0.0352 | 0.1123 | 0.2270 | 0.0001 | 1.41 |
| 32 | 2.81 | 0.0568 | 0.1737 | 0.3489 | 0.0000 | 0.916 |
| 33 | 2.82 | 0.1548 | 0.4714 | 0.9456 | 0.0001 | 0.338 |
| 34 | 2.89 | 0.3276 | 1.0006 | 2.0071 | 0.0002 | 0.159 |
| 35 | 2.93 | 0.4242 | 1.2783 | 2.5598 | 0.0002 | 0.124 |
| 36 | 3.00 | 0.6279 | 1.8966 | overdamped | 0.0001 | 0.0839 |
| 37 | 3.07 | 0.1385 | 0.4260 | 0.8561 | 0.0003 | 0.373 |
| 38 | 3.10 | 0.0939 | 0.2909 | 0.5855 | 0.0002 | 0.547 |
| 39 | 3.17 | 0.0999 | 0.3084 | 0.6200 | 0.0004 | 0.515 |
| 40 | 3.23 | 0.0997 | 0.3112 | 0.6267 | 0.0001 | 0.511 |
| 41 | 3.28 | 0.0765 | 0.2403 | 0.4847 | 0.0005 | 0.661 |
| 42 | 3.39 | 0.1442 | 0.4418 | 0.8875 | 0.0003 | 0.360 |
| 43 | 3.47 | 0.4069 | 1.2250 | 2.4539 | 0.0003 | 0.130 |
| 44 | 3.51 | 0.0849 | 0.2639 | 0.5315 | 0.0003 | 0.602 |
| 45 | 3.52 | 0.1150 | 0.3503 | 0.7031 | 0.0001 | 0.454 |
| 46 | 3.57 | 0.1453 | 0.4455 | 0.8953 | 0.0002 | 0.357 |
| 47 | 3.69 | 0.1339 | 0.4101 | 0.8238 | 0.0001 | 0.388 |
| 48 | 3.73 | 0.0887 | 0.2802 | 0.5655 | 0.0004 | 0.567 |
| 49 | 3.81 | 0.2544 | 0.7763 | 1.5587 | 0.0004 | 0.205 |
| 50 | 3.89 | 0.2345 | 0.7176 | 1.4419 | 0.0002 | 0.222 |
| 51 | 4.04 | 0.1529 | 0.4832 | 0.9756 | 0.0003 | 0.329 |
| 52 | 4.08 | 0.0921 | 0.2861 | 0.5767 | 0.0011 | 0.554 |
| 53 | 4.12 | 0.1243 | 0.3963 | 0.8022 | 0.0003 | 0.401 |
| 54 | 4.26 | 0.0819 | 0.2571 | 0.5196 | 0.0001 | 0.619 |
| 55 | 4.29 | 0.1225 | 0.3858 | 0.7799 | 0.0004 | 0.412 |
| 56 | 4.38 | 0.2918 | 0.8890 | 1.7855 | 0.0004 | 0.179 |
| 57 | 4.42 | 0.1552 | 0.4737 | 0.9518 | 0.0004 | 0.336 |
| 58 | 4.45 | 0.1056 | 0.3326 | 0.6728 | 0.0007 | 0.478 |
| 59 | 4.50 | 0.1846 | 0.5596 | 1.1243 | 0.0011 | 0.284 |
| 60 | 4.53 | 0.1076 | 0.3379 | 0.6827 | 0.0004 | 0.470 |
| 61 | 4.59 | 0.1517 | 0.4788 | 0.9672 | 0.0010 | 0.332 |
| 62 | 4.64 | 0.1069 | 0.3387 | 0.6847 | 0.0012 | 0.468 |
| 63 | 4.70 | 0.1567 | 0.4843 | 0.9752 | 0.0009 | 0.328 |
| 64 | 4.79 | 0.0753 | 0.2453 | 0.4988 | 0.0004 | 0.648 |
| 65 | 4.81 | 0.0779 | 0.2499 | 0.5074 | 0.0017 | 0.633 |
| 66 | 4.88 | 0.1918 | 0.5898 | 1.1874 | 0.0007 | 0.270 |
| 67 | 4.94 | 0.1157 | 0.3635 | 0.7351 | 0.0011 | 0.437 |
| 68 | 5.04 | 0.1088 | 0.3450 | 0.6980 | 0.0009 | 0.460 |
| 69 | 5.24 | 0.0830 | 0.2640 | 0.5353 | 0.0015 | 0.599 |
| 70 | 5.28 | 0.0684 | 0.2254 | 0.4594 | 0.0017 | 0.701 |
| 71 | 5.32 | 0.1390 | 0.4357 | 0.8803 | 0.0006 | 0.365 |
| 72 | 5.48 | 0.0626 | 0.2106 | 0.4307 | 0.0021 | 0.748 |
| 73 | 5.58 | 0.0581 | 0.1985 | 0.4077 | 0.0023 | 0.792 |
| 74 | 5.76 | 0.0761 | 0.2553 | 0.5227 | 0.0044 | 0.613 |
| 75 | 5.88 | 0.0759 | 0.2515 | 0.5160 | 0.0013 | 0.629 |
| 76 | 5.93 | 0.0825 | 0.2729 | 0.5591 | 0.0013 | 0.580 |
| 77 | 5.99 | 0.0806 | 0.2685 | 0.5497 | 0.0024 | 0.587 |
| 78 | 6.05 | 0.1202 | 0.3852 | 0.7836 | 0.0012 | 0.412 |
| 79 | 6.18 | 0.0843 | 0.2764 | 0.5662 | 0.0025 | 0.570 |
| 80 | 6.28 | 0.1092 | 0.3699 | 0.7620 | 0.0020 | 0.428 |
| 81 | 6.50 | 0.1038 | 0.3290 | 0.6702 | 0.0024 | 0.480 |
| 82 | 6.66 | 0.1220 | 0.3810 | 0.7765 | 0.0012 | 0.416 |
| 83 | 6.77 | 0.1430 | 0.4418 | 0.8984 | 0.0015 | 0.359 |
| 84 | 6.83 | 0.2322 | 0.6809 | 1.3698 | 0.0041 | 0.232 |
| 85 | 7.09 | 0.1123 | 0.3625 | 0.7440 | 0.0052 | 0.433 |
| 86 | 7.19 | 0.1311 | 0.4005 | 0.8142 | 0.0015 | 0.396 |
| 87 | 7.23 | 0.1395 | 0.4202 | 0.8511 | 0.0198 | 0.362 |
| 88 | 7.27 | 0.3939 | 1.1363 | 2.2788 | 0.0047 | 0.139 |
| 89 | 7.41 | 0.1908 | 0.5775 | 1.1687 | 0.0047 | 0.273 |
| 90 | 7.46 | 0.0946 | 0.3146 | 0.6482 | 0.0072 | 0.495 |
| 91 | 7.48 | 0.0738 | 0.2496 | 0.5165 | 0.0017 | 0.633 |
| 92 | 7.71 | 0.1470 | 0.4414 | 0.8900 | 0.0084 | 0.354 |
| 93 | 7.98 | 0.0702 | 0.2421 | 0.5043 | 0.0032 | 0.649 |
| 94 | 8.02 | 0.1056 | 0.3333 | 0.6816 | 0.0044 | 0.471 |
| 95 | 8.10 | 0.0894 | 0.2908 | 0.5983 | 0.0059 | 0.537 |
| 96 | 8.17 | 0.1386 | 0.4292 | 0.8733 | 0.0024 | 0.369 |
| 97 | 8.24 | 0.1413 | 0.4383 | 0.8920 | 0.0021 | 0.361 |
| 98 | 8.38 | 0.1021 | 0.3341 | 0.6900 | 0.0010 | 0.475 |
| 99 | 8.44 | 0.1221 | 0.3868 | 0.7913 | 0.0040 | 0.407 |
| 100 | 8.55 | 0.0978 | 0.3149 | 0.6561 | 0.0046 | 0.498 |
| 101 | 8.62 | 0.0911 | 0.2850 | 0.5839 | 0.0010 | 0.557 |
| 102 | 8.70 | 0.1302 | 0.3955 | 0.8055 | 0.0014 | 0.401 |
| 103 | 8.76 | 0.1798 | 0.5352 | 1.0846 | 0.0033 | 0.296 |
| 104 | 8.87 | 0.1077 | 0.3449 | 0.7136 | 0.0035 | 0.457 |
| 105 | 9.08 | 0.1469 | 0.4527 | 0.9249 | 0.0027 | 0.350 |
| 106 | 9.33 | 0.0841 | 0.2783 | 0.5804 | 0.0088 | 0.555 |
| 107 | 9.37 | 0.0702 | 0.2234 | 0.4614 | 0.0136 | 0.671 |
| 108 | 9.43 | 0.0795 | 0.2625 | 0.5476 | 0.0110 | 0.582 |
| 109 | 9.48 | 0.1031 | 0.3143 | 0.6426 | 0.0103 | 0.490 |
| 110 | 9.65 | 0.0882 | 0.2767 | 0.5695 | 0.0091 | 0.557 |
| 111 | 9.66 | 0.1908 | 0.5316 | 1.0626 | 0.0108 | 0.293 |
| 112 | 9.81 | 0.1291 | 0.3688 | 0.7441 | 0.0083 | 0.422 |
| 113 | 9.82 | 0.1799 | 0.5088 | 1.0231 | 0.0054 | 0.310 |
| 114 | 9.98 | 0.1645 | 0.4634 | 0.9323 | 0.0052 | 0.340 |
| 115 | 10.13 | 0.2265 | 0.6351 | 1.2852 | 0.0015 | 0.250 |
| 116 | 10.29 | 0.1846 | 0.5146 | 1.0337 | 0.0015 | 0.308 |
| 117 | 10.31 | 0.1922 | 0.5271 | 1.0561 | 0.0009 | 0.301 |
| 118 | 10.42 | 0.1237 | 0.3606 | 0.7385 | 0.0010 | 0.440 |
| 119 | 10.76 | 0.1476 | 0.4238 | 0.8571 | 0.0023 | 0.374 |
| 120 | 10.87 | 0.1521 | 0.4274 | 0.8638 | 0.0014 | 0.371 |
| 121 | 11.53 | 0.1859 | 0.5135 | 1.0498 | 0.0049 | 0.307 |
| 122 | 11.70 | 0.1604 | 0.4250 | 0.8634 | 0.0022 | 0.373 |
| 123 | 11.80 | 0.1766 | 0.4789 | 0.9748 | 0.0011 | 0.332 |
| 124 | 11.89 | 0.1554 | 0.4239 | 0.8742 | 0.0038 | 0.372 |
| 125 | 12.65 | 0.1558 | 0.3704 | 0.7443 | 0.0206 | 0.407 |
| 126 | 12.68 | 0.1566 | 0.3619 | 0.7185 | 0.0115 | 0.426 |
| 127 | 12.78 | 0.1733 | 0.3855 | 0.7492 | 0.0244 | 0.388 |
| 128 | 12.91 | 0.1296 | 0.3030 | 0.6008 | 0.0588 | 0.440 |
| 129 | 13.67 | 0.1832 | 0.4470 | 0.8847 | 0.0000 | 0.356 |
| 130 | 13.70 | 0.1822 | 0.4273 | 0.8401 | 0.0004 | 0.372 |
| 131 | 13.74 | 0.1758 | 0.4222 | 0.8316 | 0.0047 | 0.373 |
| 132 | 13.82 | 0.1870 | 0.4547 | 0.9019 | 0.0017 | 0.349 |
| 133 | 14.47 | 0.2387 | 0.5431 | 1.0741 | 0.0002 | 0.293 |
| 134 | 14.71 | 0.2023 | 0.4772 | 0.9443 | 0.0089 | 0.327 |
| 135 | 14.86 | 0.2235 | 0.5002 | 0.9731 | 0.0008 | 0.318 |
| 136 | 15.37 | 0.2090 | 0.4583 | 0.8889 | 0.0835 | 0.294 |
| 137 | 15.50 | 0.2080 | 0.4564 | 0.8822 | 0.0007 | 0.348 |
| 138 | 15.80 | 0.1834 | 0.4092 | 0.7916 | 0.0022 | 0.387 |
| 139 | 15.93 | 0.1964 | 0.4386 | 0.8500 | 0.0100 | 0.355 |
| 140 | 16.13 | 0.1774 | 0.3913 | 0.7578 | 0.0220 | 0.385 |
| 141 | 16.30 | 0.1679 | 0.3606 | 0.6945 | 0.0149 | 0.424 |
| 142 | 16.52 | 0.1353 | 0.2987 | 0.5815 | 0.0119 | 0.513 |
| 143 | 16.65 | 0.1922 | 0.3916 | 0.7502 | 0.0285 | 0.379 |
| 144 | 16.73 | 0.1726 | 0.3576 | 0.6882 | 0.0494 | 0.391 |
| 145 | 16.77 | 0.1342 | 0.2952 | 0.5792 | 0.0426 | 0.471 |
| 146 | 16.85 | 0.1652 | 0.3483 | 0.6725 | 0.0113 | 0.443 |
| 147 | 17.03 | 0.2185 | 0.4546 | 0.8684 | 0.0000 | 0.350 |
| 148 | 17.21 | 0.1703 | 0.3484 | 0.6659 | 0.0000 | 0.457 |
| 149 | 20.93 | 0.1721 | 0.2901 | 0.5268 | 0.0132 | 0.525 |
| 150 | 21.02 | 0.1093 | 0.2087 | 0.3929 | 0.0118 | 0.722 |
| 151 | 21.17 | 0.1140 | 0.2004 | 0.3685 | 0.0211 | 0.719 |
| 152 | 21.39 | 0.1149 | 0.2099 | 0.3890 | 0.0350 | 0.650 |
| 153 | 21.65 | 0.1117 | 0.2141 | 0.4009 | 0.0208 | 0.677 |
| 154 | 21.94 | 0.1471 | 0.2758 | 0.5112 | 0.0720 | 0.458 |
| 155 | 22.26 | 0.1066 | 0.2150 | 0.4063 | 0.0097 | 0.708 |
| 156 | 22.59 | 0.1991 | 0.3734 | 0.6925 | 0.0195 | 0.405 |
| 157 | 22.96 | 0.0912 | 0.1835 | 0.3464 | 0.0000 | 0.867 |
| 158 | 23.06 | 0.0935 | 0.1892 | 0.3581 | 0.0005 | 0.839 |
| 159 | 23.13 | 0.0794 | 0.1794 | 0.3480 | 0.0053 | 0.862 |
| 160 | 23.40 | 0.1208 | 0.2414 | 0.4540 | 0.0156 | 0.619 |
| 161 | 23.49 | 0.0970 | 0.2094 | 0.4018 | 0.0073 | 0.734 |
| 162 | 23.60 | 0.1058 | 0.2107 | 0.3969 | 0.0405 | 0.633 |
| 163 | 23.76 | 0.0983 | 0.1851 | 0.3435 | 0.0352 | 0.722 |
| 164 | 23.87 | 0.1343 | 0.2581 | 0.4809 | 0.0286 | 0.555 |
| 165 | 24.00 | 0.1173 | 0.2357 | 0.4435 | 0.0062 | 0.658 |
| 166 | 24.22 | 0.1516 | 0.2797 | 0.5148 | 0.0121 | 0.545 |
| 167 | 24.54 | 0.1325 | 0.2590 | 0.4825 | 0.0482 | 0.518 |
| 168 | 24.92 | 0.0823 | 0.1769 | 0.3365 | 0.0220 | 0.800 |
| 169 | 25.00 | 0.1098 | 0.2443 | 0.4643 | 0.0036 | 0.642 |
| 170 | 25.41 | 0.3056 | 0.4855 | 0.8512 | 0.0027 | 0.326 |
| 171 | 25.60 | 0.1850 | 0.3248 | 0.5843 | 0.1253 | 0.354 |
| 172 | 26.02 | 0.1133 | 0.2340 | 0.4366 | 0.0717 | 0.521 |
| 173 | 26.14 | 0.0913 | 0.1736 | 0.3173 | 0.1682 | 0.466 |
| 174 | 26.23 | 0.0886 | 0.1805 | 0.3345 | 0.0773 | 0.617 |
| 175 | 26.40 | 0.1304 | 0.2333 | 0.4200 | 0.0033 | 0.673 |
| 176 | 26.49 | 0.0883 | 0.1631 | 0.2954 | 0.2011 | 0.437 |
| 177 | 26.71 | 0.0822 | 0.1538 | 0.2788 | 0.4671 | 0.256 |
| 178 | 27.24 | 0.0986 | 0.1718 | 0.3058 | 0.1492 | 0.496 |
| 179 | 27.42 | 0.0805 | 0.1450 | 0.2598 | the rule fails | none |
| 180 | 27.56 | 0.0842 | 0.1458 | 0.2586 | 0.3601 | 0.315 |

Over the whole mesh at 300 K, with the branches numbered by frequency and the means weighted by heat capacity:

| Branch | Mean THz | Heat capacity (kJ/(m³ K)) | Mean speed (km/s) | Mean width (THz) | Particle conductivity (mW/(m K)) |
| --- | --- | --- | --- | --- | --- |
| 1 | 0.59 | 13.6 | 0.850 | 0.4873 | 5.2 |
| 2 | 0.70 | 13.6 | 0.706 | 0.2762 | 8.0 |
| 3 | 0.78 | 13.6 | 0.541 | 0.3494 | 2.2 |
| 4 | 0.86 | 13.7 | 0.567 | 0.2312 | 2.0 |
| 5 | 0.96 | 13.7 | 0.623 | 0.2960 | 2.4 |
| 6 | 1.05 | 13.7 | 0.590 | 0.3322 | 1.7 |
| 7 | 1.13 | 13.7 | 0.552 | 0.2819 | 1.8 |
| 8 | 1.19 | 13.7 | 0.440 | 0.2973 | 0.8 |
| 9 | 1.25 | 13.7 | 0.483 | 0.2939 | 0.9 |
| 10 | 1.31 | 13.7 | 0.403 | 0.3508 | 0.6 |
| 11 | 1.36 | 13.7 | 0.470 | 0.4025 | 0.7 |
| 12 | 1.43 | 13.7 | 0.517 | 0.4105 | 0.8 |
| 13 | 1.49 | 13.7 | 0.477 | 0.4577 | 0.6 |
| 14 | 1.56 | 13.7 | 0.519 | 0.5903 | 0.7 |
| 15 | 1.63 | 13.7 | 0.454 | 0.5193 | 0.6 |
| 16 | 1.70 | 13.7 | 0.391 | 0.4983 | 0.4 |
| 17 | 1.76 | 13.7 | 0.383 | 0.5558 | 0.5 |
| 18 | 1.83 | 13.7 | 0.362 | 0.3724 | 0.5 |
| 19 | 1.88 | 13.7 | 0.338 | 0.3506 | 0.4 |
| 20 | 1.93 | 13.7 | 0.331 | 0.4683 | 0.3 |
| 21 | 1.99 | 13.6 | 0.497 | 0.6367 | 0.4 |
| 22 | 2.06 | 13.6 | 0.538 | 0.6752 | 0.5 |
| 23 | 2.12 | 13.6 | 0.543 | 0.5268 | 0.6 |
| 24 | 2.19 | 13.6 | 0.505 | 0.6244 | 0.6 |
| 25 | 2.26 | 13.6 | 0.463 | 0.8181 | 0.4 |
| 26 | 2.34 | 13.6 | 0.385 | 0.6974 | 0.3 |
| 27 | 2.43 | 13.6 | 0.434 | 0.6047 | 0.4 |
| 28 | 2.52 | 13.6 | 0.459 | 0.4837 | 0.5 |
| 29 | 2.60 | 13.6 | 0.401 | 0.4087 | 0.4 |
| 30 | 2.67 | 13.6 | 0.369 | 0.3925 | 0.4 |
| 31 | 2.73 | 13.5 | 0.403 | 0.3512 | 0.4 |
| 32 | 2.79 | 13.5 | 0.408 | 0.4413 | 0.5 |
| 33 | 2.85 | 13.5 | 0.420 | 0.3367 | 0.6 |
| 34 | 2.92 | 13.5 | 0.375 | 0.3500 | 0.4 |
| 35 | 2.98 | 13.5 | 0.475 | 0.4538 | 0.6 |
| 36 | 3.04 | 13.5 | 0.385 | 0.4478 | 0.4 |
| 37 | 3.10 | 13.5 | 0.389 | 0.4111 | 0.5 |
| 38 | 3.16 | 13.5 | 0.365 | 0.4368 | 0.3 |
| 39 | 3.23 | 13.5 | 0.327 | 0.3761 | 0.3 |
| 40 | 3.29 | 13.5 | 0.348 | 0.3372 | 0.3 |
| 41 | 3.34 | 13.4 | 0.299 | 0.3380 | 0.3 |
| 42 | 3.39 | 13.4 | 0.357 | 0.3023 | 0.5 |
| 43 | 3.45 | 13.4 | 0.312 | 0.3015 | 0.3 |
| 44 | 3.50 | 13.4 | 0.328 | 0.3575 | 0.3 |
| 45 | 3.55 | 13.4 | 0.348 | 0.3198 | 0.4 |
| 46 | 3.61 | 13.4 | 0.388 | 0.3594 | 0.4 |
| 47 | 3.69 | 13.4 | 0.503 | 0.3263 | 0.8 |
| 48 | 3.77 | 13.4 | 0.387 | 0.3711 | 0.4 |
| 49 | 3.85 | 13.3 | 0.436 | 0.4165 | 0.4 |
| 50 | 3.95 | 13.3 | 0.384 | 0.3608 | 0.4 |
| 51 | 4.01 | 13.3 | 0.354 | 0.3623 | 0.3 |
| 52 | 4.09 | 13.3 | 0.369 | 0.3207 | 0.4 |
| 53 | 4.15 | 13.3 | 0.258 | 0.3175 | 0.2 |
| 54 | 4.22 | 13.3 | 0.352 | 0.3221 | 0.4 |
| 55 | 4.30 | 13.2 | 0.308 | 0.3415 | 0.3 |
| 56 | 4.37 | 13.2 | 0.348 | 0.2826 | 0.4 |
| 57 | 4.43 | 13.2 | 0.269 | 0.2968 | 0.2 |
| 58 | 4.48 | 13.2 | 0.312 | 0.3074 | 0.3 |
| 59 | 4.54 | 13.2 | 0.315 | 0.3247 | 0.3 |
| 60 | 4.59 | 13.2 | 0.315 | 0.3623 | 0.3 |
| 61 | 4.65 | 13.1 | 0.334 | 0.4454 | 0.3 |
| 62 | 4.72 | 13.1 | 0.372 | 0.5274 | 0.3 |
| 63 | 4.79 | 13.1 | 0.431 | 0.4406 | 0.4 |
| 64 | 4.86 | 13.1 | 0.340 | 0.4527 | 0.2 |
| 65 | 4.95 | 13.1 | 0.344 | 0.4106 | 0.3 |
| 66 | 5.03 | 13.0 | 0.393 | 0.4231 | 0.3 |
| 67 | 5.08 | 13.0 | 0.388 | 0.4515 | 0.3 |
| 68 | 5.16 | 13.0 | 0.291 | 0.3906 | 0.2 |
| 69 | 5.24 | 13.0 | 0.311 | 0.3256 | 0.3 |
| 70 | 5.30 | 13.0 | 0.317 | 0.3177 | 0.3 |
| 71 | 5.40 | 12.9 | 0.366 | 0.3098 | 0.4 |
| 72 | 5.50 | 12.9 | 0.384 | 0.3824 | 0.4 |
| 73 | 5.58 | 12.9 | 0.372 | 0.3590 | 0.4 |
| 74 | 5.69 | 12.9 | 0.338 | 0.3778 | 0.3 |
| 75 | 5.77 | 12.8 | 0.297 | 0.3964 | 0.2 |
| 76 | 5.84 | 12.8 | 0.335 | 0.3654 | 0.3 |
| 77 | 5.95 | 12.8 | 0.388 | 0.3843 | 0.3 |
| 78 | 6.03 | 12.7 | 0.429 | 0.3413 | 0.4 |
| 79 | 6.12 | 12.7 | 0.311 | 0.4480 | 0.2 |
| 80 | 6.30 | 12.7 | 0.467 | 0.3409 | 0.6 |
| 81 | 6.50 | 12.6 | 0.284 | 0.3245 | 0.2 |
| 82 | 6.67 | 12.5 | 0.332 | 0.4588 | 0.2 |
| 83 | 6.81 | 12.5 | 0.338 | 0.5807 | 0.2 |
| 84 | 6.91 | 12.4 | 0.549 | 0.5763 | 0.5 |
| 85 | 7.09 | 12.4 | 0.247 | 0.5724 | 0.1 |
| 86 | 7.19 | 12.3 | 0.214 | 0.4107 | 0.1 |
| 87 | 7.25 | 12.3 | 0.170 | 0.4411 | 0.1 |
| 88 | 7.29 | 12.3 | 0.197 | 0.4330 | 0.1 |
| 89 | 7.37 | 12.3 | 0.236 | 0.3111 | 0.2 |
| 90 | 7.44 | 12.2 | 0.234 | 0.3156 | 0.2 |
| 91 | 7.53 | 12.2 | 0.273 | 0.2948 | 0.2 |
| 92 | 7.65 | 12.2 | 0.244 | 0.3760 | 0.2 |
| 93 | 7.85 | 12.1 | 0.444 | 0.2981 | 0.6 |
| 94 | 7.91 | 12.1 | 0.467 | 0.3146 | 0.7 |
| 95 | 7.97 | 12.0 | 0.396 | 0.3368 | 0.5 |
| 96 | 8.10 | 12.0 | 0.272 | 0.3348 | 0.2 |
| 97 | 8.18 | 12.0 | 0.390 | 0.3653 | 0.4 |
| 98 | 8.29 | 11.9 | 0.306 | 0.3728 | 0.2 |
| 99 | 8.37 | 11.9 | 0.309 | 0.3694 | 0.2 |
| 100 | 8.46 | 11.8 | 0.382 | 0.3978 | 0.3 |
| 101 | 8.54 | 11.8 | 0.396 | 0.4066 | 0.4 |
| 102 | 8.62 | 11.8 | 0.477 | 0.3779 | 0.5 |
| 103 | 8.77 | 11.7 | 0.391 | 0.3893 | 0.3 |
| 104 | 8.86 | 11.7 | 0.392 | 0.4254 | 0.3 |
| 105 | 9.07 | 11.6 | 0.473 | 0.3783 | 0.4 |
| 106 | 9.18 | 11.5 | 0.401 | 0.3545 | 0.4 |
| 107 | 9.25 | 11.5 | 0.352 | 0.3403 | 0.3 |
| 108 | 9.34 | 11.5 | 0.292 | 0.3389 | 0.2 |
| 109 | 9.45 | 11.4 | 0.380 | 0.4330 | 0.3 |
| 110 | 9.57 | 11.4 | 0.357 | 0.4839 | 0.2 |
| 111 | 9.65 | 11.3 | 0.261 | 0.4343 | 0.1 |
| 112 | 9.76 | 11.3 | 0.277 | 0.4692 | 0.1 |
| 113 | 9.84 | 11.2 | 0.267 | 0.4537 | 0.1 |
| 114 | 9.94 | 11.2 | 0.256 | 0.5022 | 0.1 |
| 115 | 10.22 | 11.1 | 0.326 | 0.6760 | 0.2 |
| 116 | 10.35 | 11.0 | 0.278 | 0.4376 | 0.1 |
| 117 | 10.44 | 11.0 | 0.312 | 0.5153 | 0.2 |
| 118 | 10.52 | 10.9 | 0.314 | 0.4563 | 0.2 |
| 119 | 10.66 | 10.9 | 0.374 | 0.3965 | 0.3 |
| 120 | 10.74 | 10.8 | 0.442 | 0.4157 | 0.5 |
| 121 | 11.85 | 10.3 | 0.679 | 0.5141 | 0.6 |
| 122 | 11.99 | 10.2 | 0.625 | 0.4953 | 0.6 |
| 123 | 12.14 | 10.1 | 0.703 | 0.5318 | 0.7 |
| 124 | 12.23 | 10.1 | 0.753 | 0.4944 | 0.9 |
| 125 | 12.76 | 9.8 | 0.279 | 0.3536 | 0.1 |
| 126 | 12.81 | 9.8 | 0.249 | 0.3568 | 0.1 |
| 127 | 12.86 | 9.8 | 0.242 | 0.3627 | 0.1 |
| 128 | 12.95 | 9.7 | 0.150 | 0.3666 | 0.0 |
| 129 | 13.96 | 9.2 | 0.444 | 0.4902 | 0.3 |
| 130 | 14.01 | 9.2 | 0.464 | 0.4872 | 0.4 |
| 131 | 14.09 | 9.2 | 0.536 | 0.4754 | 0.5 |
| 132 | 14.35 | 9.0 | 0.890 | 0.4663 | 1.5 |
| 133 | 14.68 | 8.9 | 0.454 | 0.4935 | 0.3 |
| 134 | 14.89 | 8.8 | 0.436 | 0.4749 | 0.2 |
| 135 | 15.06 | 8.7 | 0.386 | 0.4936 | 0.2 |
| 136 | 15.36 | 8.5 | 0.212 | 0.4723 | 0.1 |
| 137 | 15.45 | 8.5 | 0.290 | 0.4685 | 0.1 |
| 138 | 15.64 | 8.4 | 0.453 | 0.4407 | 0.2 |
| 139 | 15.86 | 8.3 | 0.355 | 0.4159 | 0.2 |
| 140 | 16.08 | 8.2 | 0.433 | 0.4155 | 0.3 |
| 141 | 16.23 | 8.1 | 0.420 | 0.3946 | 0.2 |
| 142 | 16.36 | 8.0 | 0.388 | 0.4088 | 0.2 |
| 143 | 16.56 | 7.9 | 0.237 | 0.3420 | 0.1 |
| 144 | 16.65 | 7.9 | 0.162 | 0.4970 | 0.0 |
| 145 | 16.72 | 7.8 | 0.125 | 0.4368 | 0.0 |
| 146 | 16.77 | 7.8 | 0.201 | 0.4236 | 0.1 |
| 147 | 16.93 | 7.7 | 0.188 | 0.4134 | 0.1 |
| 148 | 17.34 | 7.5 | 0.174 | 0.3759 | 0.1 |
| 149 | 20.80 | 5.9 | 0.229 | 0.2984 | 0.1 |
| 150 | 20.88 | 5.8 | 0.284 | 0.2843 | 0.1 |
| 151 | 21.02 | 5.8 | 0.494 | 0.2480 | 0.4 |
| 152 | 21.19 | 5.7 | 0.498 | 0.2640 | 0.4 |
| 153 | 21.64 | 5.5 | 0.152 | 0.2993 | 0.0 |
| 154 | 21.88 | 5.4 | 0.185 | 0.2530 | 0.1 |
| 155 | 22.53 | 5.1 | 0.395 | 0.3028 | 0.2 |
| 156 | 22.76 | 5.0 | 0.274 | 0.3679 | 0.1 |
| 157 | 23.16 | 4.9 | 0.316 | 0.2240 | 0.2 |
| 158 | 23.28 | 4.8 | 0.328 | 0.2365 | 0.2 |
| 159 | 23.36 | 4.8 | 0.365 | 0.2419 | 0.2 |
| 160 | 23.53 | 4.7 | 0.269 | 0.2588 | 0.1 |
| 161 | 23.62 | 4.7 | 0.231 | 0.2344 | 0.1 |
| 162 | 23.71 | 4.7 | 0.281 | 0.2564 | 0.1 |
| 163 | 23.81 | 4.6 | 0.369 | 0.2593 | 0.2 |
| 164 | 23.93 | 4.6 | 0.505 | 0.2798 | 0.3 |
| 165 | 24.12 | 4.5 | 0.424 | 0.3021 | 0.2 |
| 166 | 24.30 | 4.4 | 0.234 | 0.3720 | 0.0 |
| 167 | 24.49 | 4.4 | 0.137 | 0.3022 | 0.0 |
| 168 | 24.74 | 4.3 | 0.382 | 0.2354 | 0.2 |
| 169 | 25.06 | 4.2 | 0.409 | 0.2890 | 0.2 |
| 170 | 25.29 | 4.1 | 0.440 | 0.3376 | 0.2 |
| 171 | 25.53 | 4.0 | 0.215 | 0.3243 | 0.0 |
| 172 | 25.99 | 3.8 | 0.275 | 0.2469 | 0.1 |
| 173 | 26.13 | 3.8 | 0.203 | 0.2402 | 0.0 |
| 174 | 26.24 | 3.8 | 0.186 | 0.2388 | 0.0 |
| 175 | 26.34 | 3.7 | 0.162 | 0.2590 | 0.0 |
| 176 | 26.49 | 3.7 | 0.107 | 0.2742 | 0.0 |
| 177 | 26.68 | 3.6 | 0.137 | 0.4064 | 0.0 |
| 178 | 27.28 | 3.4 | 0.100 | 0.4175 | 0.0 |
| 179 | 27.42 | 3.4 | 0.056 | the rule fails | 0.0 |
| 180 | 27.57 | 3.3 | 0.077 | 0.7283 | 0.0 |

The heat capacity comes to 1.93 MJ/(m³ K), and the last column to 0.0764 W/(m K). The mean mode moves at 0.38 km/s and has a width of 0.40 THz, against a mean spacing between branches of 27.60/180 = 0.15 THz. Weighted by the particle conductivity, the median speed is 0.73 km/s, the median lifetime 0.60 ps and the median mean free path 0.39 nm.

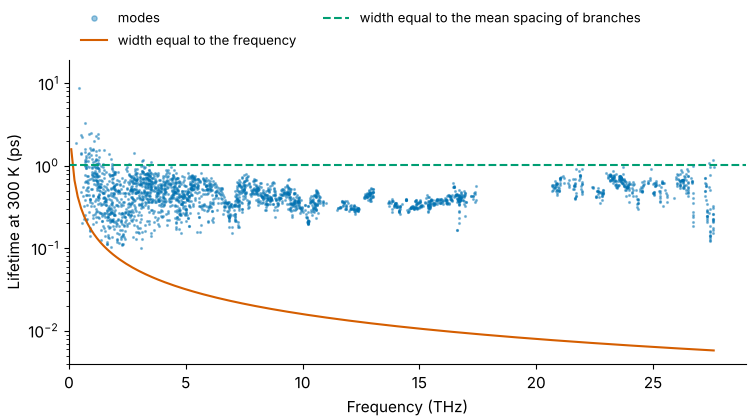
The lifetimes at 300 K of 2,500 modes of S3, picked at random from the mesh's distinct wave vectors. Modes below the dashed line overlap their neighbours, as do some above it where branches crowd. Below the solid line a mode would hardly oscillate, and 6 of those drawn lie there. The short lifetimes in flat branches from 27.4 THz up are probably artefacts of the rule for isotopes, which fails there.

#### The conductivity

Conductivities are in W/(m K). x, y and z are the Cartesian axes in which the conventional cell's unit vectors are a = (1.000, 0.004, 0.002), b = (0.076, 0.997, 0.007), c = (0.136, 0.114, 0.984).

| T (K) | xx | yy | zz | yz | xz | xy | Mean as particles | Mean between branches | Mean in total | Width ÷ frequency, capped at 100%, mean by heat capacity |
| --- | --- | --- | --- | --- | --- | --- | --- | --- | --- | --- |
| 50 | 0.352 | 0.460 | 0.378 | −0.024 | −0.054 | 0.027 | 0.269 | 0.128 | 0.397 | 3.3% |
| 100 | 0.388 | 0.453 | 0.430 | −0.026 | −0.035 | 0.017 | 0.165 | 0.258 | 0.423 | 5.2% |
| 150 | 0.433 | 0.477 | 0.466 | −0.023 | −0.025 | 0.014 | 0.125 | 0.333 | 0.459 | 6.7% |
| 200 | 0.466 | 0.498 | 0.490 | −0.019 | −0.021 | 0.012 | 0.103 | 0.382 | 0.485 | 8.2% |
| 300 | 0.507 | 0.533 | 0.524 | −0.013 | −0.018 | 0.011 | 0.076 | 0.445 | 0.521 | 10.9% |
| 400 | 0.532 | 0.559 | 0.547 | −0.007 | −0.017 | 0.010 | 0.061 | 0.485 | 0.546 | 13.5% |
| 500 | 0.548 | 0.579 | 0.563 | −0.004 | −0.016 | 0.010 | 0.051 | 0.513 | 0.563 | 16.0% |
| 600 | 0.560 | 0.596 | 0.575 | −0.001 | −0.016 | 0.011 | 0.043 | 0.534 | 0.577 | 18.4% |
| 750 | 0.573 | 0.615 | 0.589 | 0.001 | −0.015 | 0.011 | 0.035 | 0.557 | 0.592 | 21.8% |
| 900 | 0.582 | 0.631 | 0.599 | 0.002 | −0.014 | 0.012 | 0.030 | 0.574 | 0.604 | 25.0% |

At 300 K the principal values are 0.495, 0.518 and 0.551, and the terms between branches give 85% of the mean. From 300 to 600 K the mean goes as T to the power 0.15, where particles with a classical heat capacity would give −1. The value at 50 K hangs on few modes, and is the least sure.

With the heat capacity C, the mean conductivity gives the diffusivity κ/C, which sets how fast a change of temperature spreads, and the effusivity √(κC), which sets how much heat a surface takes up.

| T (K) | κ (W/(m K)) | C (MJ/(m³ K)) | Diffusivity (mm²/s) | Effusivity (W √s/(m² K)) |
| --- | --- | --- | --- | --- |
| 100 | 0.423 | 1.05 | 0.402 | 670 |
| 300 | 0.521 | 1.93 | 0.270 | 1000 |
| 600 | 0.577 | 2.29 | 0.252 | 1150 |

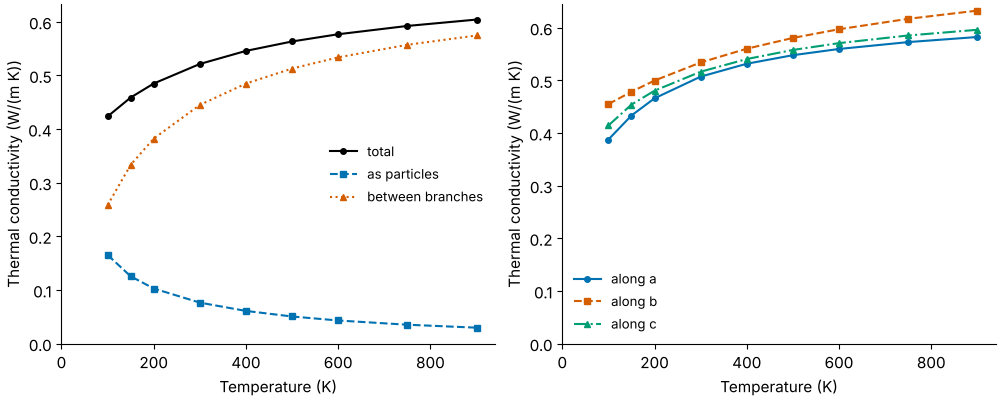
The lattice's thermal conductivity of S3, from the first run (on a mesh, with Lorentzian lines), as the mean over directions with its two parts (left), and in total along the conventional cell's axes (right).

#### Which phonons carry it

| Frequency (THz) | Particle conductivity at 300 K (mW/(m K)) |
| --- | --- |
| 0.00 to 1.38 | 26.7 |
| 1.38 to 2.76 | 9.7 |
| 2.76 to 4.14 | 8.9 |
| 4.14 to 5.52 | 6.1 |
| 5.52 to 6.90 | 3.7 |
| 6.90 to 8.28 | 3.7 |
| 8.28 to 9.66 | 4.0 |
| 9.66 to 11.04 | 1.8 |
| 11.04 to 12.42 | 2.7 |
| 12.42 to 13.80 | 0.5 |
| 13.80 to 15.18 | 3.3 |
| 15.18 to 16.56 | 1.4 |
| 16.56 to 17.94 | 0.3 |
| 17.94 to 19.32 | 0.0 |
| 19.32 to 20.70 | 0.0 |
| 20.70 to 22.08 | 1.1 |
| 22.08 to 23.46 | 0.9 |
| 23.46 to 24.84 | 1.1 |
| 24.84 to 26.22 | 0.6 |
| 26.22 to 27.60 | 0.1 |

| Mean free path up to (nm) | Share of the particle conductivity |
| --- | --- |
| 0.060 | 0.6% |
| 0.12 | 5.9% |
| 0.24 | 26.3% |
| 0.48 | 59.5% |
| 0.96 | 75.3% |
| 1.9 | 82.1% |
| 3.9 | 92.2% |
| 7.7 | 94.5% |

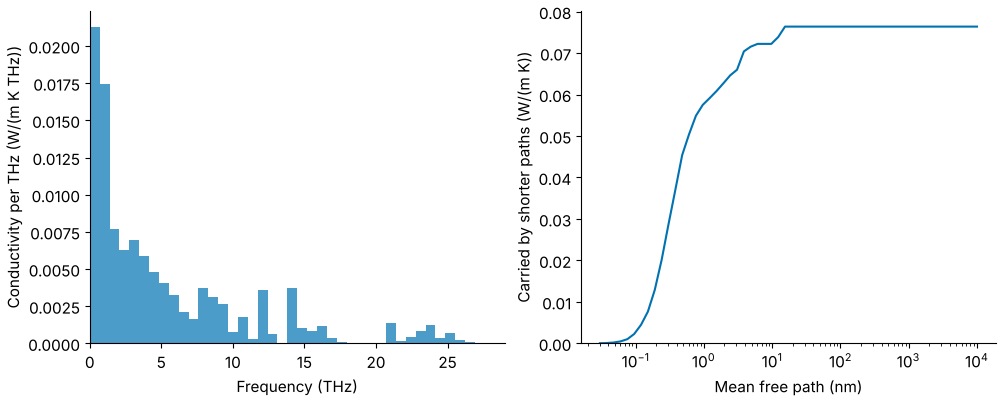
Which phonons of S3 carry the particle part of the conductivity at 300 K, by frequency (left) and accumulated over mean free path (right). Half of it comes from under 3.0 THz, and half from paths shorter than 0.39 nm.

Walls a distance L apart add a rate of about v/L to each mode. This is the mean conductivity with them, taking the terms between branches as unchanged, beside that of an isotopically pure crystal.

| T (K) | Large crystal | L = 10 nm | L = 30 nm | L = 100 nm | L = 1,000 nm | No isotopes |
| --- | --- | --- | --- | --- | --- | --- |
| 100 | 0.423 | 0.382 | 0.402 | 0.415 | 0.422 | 0.424 |
| 300 | 0.521 | 0.514 | 0.518 | 0.520 | 0.521 | 0.522 |
| 600 | 0.577 | 0.575 | 0.576 | 0.576 | 0.577 | 0.577 |

#### Convergence

At 300 K, as means over directions in W/(m K):

| Run | Wave vectors | Range of the constants (Å) | As particles | Between branches | Total |
| --- | --- | --- | --- | --- | --- |
| Main | 96 | 5.42 | 0.076 | 0.445 | 0.521 |
| Coarser mesh | 24 | 5.42 | 0.054 | 0.453 | 0.508 |
| Coarser mesh and shorter range | 24 | 4.44 | 0.167 | 0.417 | 0.584 |

The bar below also uses the test against r²SCAN+rVV10 that was made for the thermal expansion, in which the potential's harmonic forces were 0.96 times DFT's, and its anharmonic ones 0.95 times.

The runs' differences give an error bar on the mean at 300 K. Where the finer mesh gives more, what a mesh misses is taken to go as its spacing. The particle part goes as the harmonic constants to the power 3.5, over the square of the cubic ones, and the coherence roughly as the root of the harmonic ones. Scaling each set to match DFT's forces gives the last two rows.

| Source | Arithmetic | Change (W/(m K)) |
| --- | --- | --- |
| Mesh, carried on to an endless one | (0.521 − 0.508)/(∛(96/24) − 1) | 0.022 |
| Range of the constants | 0.584 − 0.508 | 0.076 |
| The potential against DFT, in the particle part | 0.076 × (0.95²/0.96^3.5 − 1) | 0.003 |
| The potential against DFT, in the coherence | 0.445 × (1/√0.96 − 1) | 0.009 |

The root of the sum of their squares is 0.080 W/(m K).

A finite mesh misses the longest sound waves, and relaxation times treat collisions that keep the crystal momentum as if they resisted the flow. Both tend to make the value too low, and leaving out four-phonon scattering and defects makes it too high.

### The polymorph's values

At 300 K the mean is 0.52 ± 0.08 W/(m K). That bar is the mean's alone, and covers the mesh and the range of the third-order constants, and the potential's difference from DFT. It doesn't cover the harmonic supercell's size, four-phonon scattering, the shift of frequencies with temperature or defects, which may matter more.

At 300 K S3 conducts 0.507, 0.534 and 0.516 W/(m K) along its conventional axes a, b and c. Half of its particle part comes from mean free paths under 0.39 nm, and grains of 30 nm would bring the mean down to 0.518 W/(m K).

In S3 a shorter range for the third-order constants changes the value by 15%, so it isn't converged in that range. In S3 the modes' widths at 300 K average 11% of their frequencies, counting none as over 100%, and modes wider than their frequency hold 0.3% of the heat capacity. The theory takes the widths to be small, so the value is far rougher than its bar. This is the lattice's part alone. If it is a metal, as in the DFT that relaxed it, the electrons carry heat too and scatter the phonons, and both are left out. For these phonons DFT's structure of S3 was relaxed afresh in PET-MAD, which changed it by −2.4% in volume and up to 0.42 Å in an atom's place. The phonons are those of the result, which can differ from the search's structure too. No separate long-range electric term is added to the phonons, so the splitting of longitudinal from transverse optical modes is missing at Γ and rough near it. The values are for a perfect crystal, and assume that the phase survives at each temperature.

The terms between branches here have Lorentzian lines, which overstate the pairs of modes that lie far apart in frequency. A rough test took the modes as damped oscillators instead, with 16 wave vectors, a small supercell and the widths found before. At 300 K it lowers the mean conductivity of S3 by 10%, or 11% in the worst direction. So the values with Lorentzians are probably too high by about that much, which their bars don't cover.

Further known sources of error: the Lorentzian lines, which overstate the terms between branches.

## Powder patterns and thermal motion of polymorph S3

DFT here is VASP in r²SCAN+rVV10.

The potential here is PET-MAD (pet-mad-s v1.6.0), an open one that learned r²SCAN and covers these elements. It has no spin–orbit coupling, and no bar covers that. Po is given a mass of 208.98, and the heat and damage of radioactive decay are left out.

A powder pattern is how a laboratory would recognise the phase. The lines' places follow from the cell by Bragg's law, λ = 2d sin θ, and their strengths from the structure factor F = Σ f·exp(−2π² g·U·g)·exp(2πi g·r), summed over the atoms. Here g is the reciprocal vector of length 1/d, r an atom's place, U its tensor of mean square displacements, and f its scattering strength. For X-rays f starts at the atomic number and falls with sin θ/λ, and for neutrons it's a fixed length, which doesn't grow with the atomic number. Both come from standard tables for neutral, natural atoms. The wavelength is set to λ = 1.5406 Å (copper Kα₁) throughout.

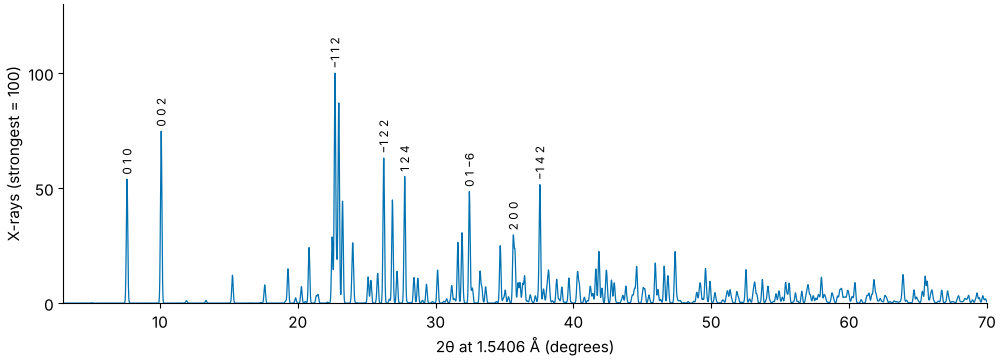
The calculated powder pattern of S3, for X-rays. Lines are given a full width of 0.12°, and some strong peaks are labelled, in the conventional cell of S3, by the reflection that adds the most at their top.

### Polymorph S3

DFT's static cell, in P1, has a = 5.121, b = 11.632 and c = 17.593 Å, with α = 83.0°, β = 81.7° and γ = 85.7°. The thermal strain comes from PET-MAD's phonons in twelve strained cells. To first order it is the elastic compliance times Σ E·γ/V, where E is a mode's energy with its zero-point part, γ its Grüneisen tensor and V the volume. At 300 K that gives −0.62%, 0.60% and 1.21% along a, b and c. The cell then has a = 5.089, b = 11.702 and c = 17.806 Å, with α = 82.9°, β = 82.0° and γ = 86.4°, which is 1.3% larger in volume. The fractional coordinates are left as DFT's.

#### Thermal motion

An atom of mass m has U = Σ E·e·e*/(m·ω²), averaged over the mesh's wave vectors and summed over the branches, where E is a mode's energy with its zero-point part and e the atom's part of its eigenvector. These come from PET-MAD's harmonic phonons, on a mesh of 14×6×4. A finite mesh misses a little of the longest waves' motion. At 300 K the distinct sites have the following, in Å², with B = 8π²U for the mean.

| Element and Wyckoff letter | x | y | z | Least U | Middle | Greatest | Mean U | B |
| --- | --- | --- | --- | --- | --- | --- | --- | --- |
| O a | 0.4628 | 0.9913 | 0.5869 | 0.0081 | 0.0105 | 0.0249 | 0.0145 | 1.14 |
| O a | 0.0044 | 0.3895 | 0.5956 | 0.0087 | 0.0100 | 0.0329 | 0.0172 | 1.36 |
| O a | 0.0905 | 0.5756 | 0.9728 | 0.0092 | 0.0214 | 0.0438 | 0.0248 | 1.96 |
| O a | 0.8364 | 0.1725 | 0.5770 | 0.0083 | 0.0130 | 0.0473 | 0.0229 | 1.81 |
| O a | 0.0007 | 0.9474 | 0.5263 | 0.0095 | 0.0101 | 0.0382 | 0.0193 | 1.52 |
| O a | 0.0100 | 0.2151 | 0.7231 | 0.0075 | 0.0114 | 0.0261 | 0.0150 | 1.19 |
| O a | 0.8452 | 0.9754 | 0.6890 | 0.0092 | 0.0131 | 0.0272 | 0.0165 | 1.30 |
| O a | 0.4067 | 0.7576 | 0.5455 | 0.0095 | 0.0209 | 0.0358 | 0.0221 | 1.74 |
| O a | 0.5130 | 0.3185 | 0.6740 | 0.0117 | 0.0130 | 0.0374 | 0.0207 | 1.64 |
| O a | 0.4599 | 0.1205 | 0.7949 | 0.0075 | 0.0116 | 0.0249 | 0.0147 | 1.16 |
| O a | 0.6230 | 0.3652 | 0.8311 | 0.0091 | 0.0128 | 0.0309 | 0.0176 | 1.39 |
| O a | 0.1948 | 0.4946 | 0.7431 | 0.0090 | 0.0156 | 0.0371 | 0.0206 | 1.62 |
| O a | 0.6455 | 0.1593 | 0.9378 | 0.0082 | 0.0118 | 0.0383 | 0.0194 | 1.53 |
| O a | 0.9536 | 0.0044 | 0.8413 | 0.0094 | 0.0124 | 0.0351 | 0.0190 | 1.50 |
| O a | 0.0036 | 0.3454 | 0.9298 | 0.0082 | 0.0113 | 0.0269 | 0.0155 | 1.22 |
| O a | 0.4753 | 0.9432 | 0.9227 | 0.0086 | 0.0116 | 0.0252 | 0.0151 | 1.19 |
| O a | 0.2853 | 0.8398 | 0.7702 | 0.0090 | 0.0146 | 0.0407 | 0.0214 | 1.69 |
| O a | 0.4617 | 0.3768 | 0.9959 | 0.0096 | 0.0108 | 0.0394 | 0.0199 | 1.57 |
| O a | 0.4546 | 0.0004 | 0.0833 | 0.0085 | 0.0111 | 0.0256 | 0.0151 | 1.19 |
| O a | 0.9664 | 0.4011 | 0.0903 | 0.0093 | 0.0114 | 0.0245 | 0.0151 | 1.19 |
| O a | 0.0621 | 0.5783 | 0.4820 | 0.0092 | 0.0252 | 0.0409 | 0.0251 | 1.98 |
| O a | 0.8349 | 0.1795 | 0.0713 | 0.0083 | 0.0118 | 0.0432 | 0.0211 | 1.67 |
| O a | 0.9945 | 0.9519 | 0.0251 | 0.0097 | 0.0110 | 0.0386 | 0.0198 | 1.56 |
| O a | 0.0172 | 0.2191 | 0.2142 | 0.0079 | 0.0118 | 0.0284 | 0.0160 | 1.26 |
| O a | 0.8309 | 0.9857 | 0.1868 | 0.0093 | 0.0129 | 0.0310 | 0.0178 | 1.40 |
| O a | 0.4023 | 0.7652 | 0.0396 | 0.0092 | 0.0212 | 0.0415 | 0.0240 | 1.89 |
| O a | 0.5019 | 0.3193 | 0.1717 | 0.0102 | 0.0136 | 0.0525 | 0.0254 | 2.01 |
| O a | 0.4387 | 0.1190 | 0.2989 | 0.0079 | 0.0122 | 0.0268 | 0.0156 | 1.23 |
| O a | 0.6262 | 0.3541 | 0.3229 | 0.0104 | 0.0125 | 0.0261 | 0.0164 | 1.29 |
| O a | 0.1768 | 0.4984 | 0.2395 | 0.0091 | 0.0156 | 0.0446 | 0.0231 | 1.82 |
| O a | 0.6285 | 0.1640 | 0.4414 | 0.0090 | 0.0117 | 0.0401 | 0.0203 | 1.60 |
| O a | 0.9402 | 0.0139 | 0.3427 | 0.0094 | 0.0134 | 0.0418 | 0.0215 | 1.70 |
| O a | 0.6786 | 0.4056 | 0.4786 | 0.0085 | 0.0126 | 0.0262 | 0.0158 | 1.25 |
| O a | 0.4787 | 0.9391 | 0.4262 | 0.0086 | 0.0130 | 0.0242 | 0.0153 | 1.21 |
| O a | 0.2501 | 0.8404 | 0.2721 | 0.0092 | 0.0151 | 0.0453 | 0.0232 | 1.83 |
| O a | 0.2058 | 0.3387 | 0.4381 | 0.0109 | 0.0122 | 0.0436 | 0.0223 | 1.76 |
| Ge a | 0.8405 | 0.2697 | 0.6466 | 0.0063 | 0.0087 | 0.0130 | 0.0093 | 0.74 |
| Ge a | 0.3422 | 0.9040 | 0.5229 | 0.0079 | 0.0089 | 0.0101 | 0.0090 | 0.71 |
| Ge a | 0.7939 | 0.0230 | 0.5938 | 0.0067 | 0.0098 | 0.0126 | 0.0097 | 0.76 |
| Ge a | 0.6741 | 0.3093 | 0.9256 | 0.0068 | 0.0106 | 0.0113 | 0.0096 | 0.76 |
| Ge a | 0.6351 | 0.0610 | 0.8696 | 0.0065 | 0.0085 | 0.0105 | 0.0085 | 0.67 |
| Ge a | 0.1261 | 0.4280 | 0.9953 | 0.0086 | 0.0095 | 0.0099 | 0.0094 | 0.74 |
| Ge a | 0.8309 | 0.2758 | 0.1418 | 0.0067 | 0.0091 | 0.0118 | 0.0092 | 0.73 |
| Ge a | 0.3382 | 0.9120 | 0.0195 | 0.0082 | 0.0095 | 0.0102 | 0.0093 | 0.73 |
| Ge a | 0.7862 | 0.0304 | 0.0906 | 0.0071 | 0.0105 | 0.0114 | 0.0097 | 0.76 |
| Ge a | 0.5570 | 0.3139 | 0.4227 | 0.0078 | 0.0110 | 0.0111 | 0.0100 | 0.79 |
| Ge a | 0.6158 | 0.0636 | 0.3738 | 0.0069 | 0.0095 | 0.0107 | 0.0090 | 0.71 |
| Ge a | 0.0011 | 0.4338 | 0.4962 | 0.0078 | 0.0091 | 0.0133 | 0.0101 | 0.80 |
| Po a | 0.2698 | 0.5979 | 0.6331 | 0.0128 | 0.0140 | 0.0191 | 0.0153 | 1.21 |
| Po a | 0.7130 | 0.7125 | 0.6740 | 0.0106 | 0.0160 | 0.0218 | 0.0161 | 1.27 |
| Po a | 0.2936 | 0.3261 | 0.7795 | 0.0075 | 0.0091 | 0.0123 | 0.0096 | 0.76 |
| Po a | 0.1887 | 0.0110 | 0.7373 | 0.0078 | 0.0087 | 0.0102 | 0.0089 | 0.70 |
| Po a | 0.7604 | 0.6218 | 0.8357 | 0.0105 | 0.0165 | 0.0215 | 0.0162 | 1.28 |
| Po a | 0.2087 | 0.7286 | 0.8793 | 0.0123 | 0.0129 | 0.0202 | 0.0152 | 1.20 |
| Po a | 0.2696 | 0.6078 | 0.1319 | 0.0125 | 0.0133 | 0.0219 | 0.0159 | 1.25 |
| Po a | 0.7059 | 0.7188 | 0.1721 | 0.0100 | 0.0174 | 0.0254 | 0.0176 | 1.39 |
| Po a | 0.2681 | 0.3288 | 0.2740 | 0.0078 | 0.0090 | 0.0117 | 0.0095 | 0.75 |
| Po a | 0.1730 | 0.0120 | 0.2383 | 0.0082 | 0.0089 | 0.0105 | 0.0092 | 0.73 |
| Po a | 0.7165 | 0.6215 | 0.3342 | 0.0103 | 0.0178 | 0.0206 | 0.0162 | 1.28 |
| Po a | 0.1651 | 0.7293 | 0.3809 | 0.0128 | 0.0138 | 0.0195 | 0.0154 | 1.21 |

| T (K) | Mean U of O | Mean U of Ge | Mean U of Po |
| --- | --- | --- | --- |
| 0 | 0.0044 | 0.0015 | 0.0013 |
| 100 | 0.0079 | 0.0035 | 0.0047 |
| 200 | 0.0133 | 0.0064 | 0.0092 |
| 300 | 0.0191 | 0.0094 | 0.0138 |
| 400 | 0.0251 | 0.0124 | 0.0183 |
| 600 | 0.0371 | 0.0185 | 0.0274 |
| 900 | 0.0553 | 0.0277 | 0.0411 |

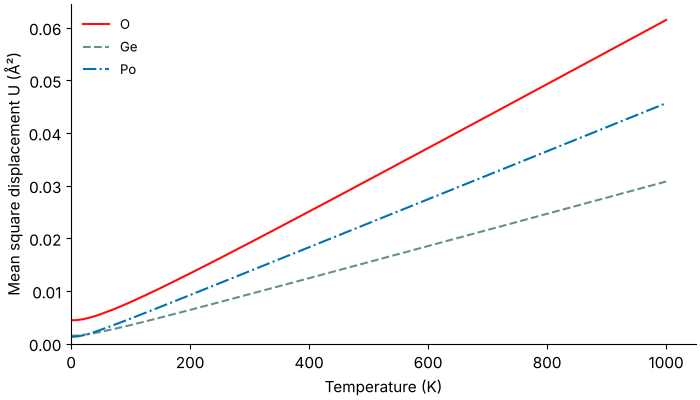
The harmonic mean square displacement along one direction in S3, averaged over directions and over each element's atoms. What remains at 0 K is zero-point motion.

#### The strongest X-ray line, worked through

For −1 1 2, d = 3.9143 Å, so 2θ = 22.70° and sin θ/λ = 0.1277 per Å. Each element's sum is over its atoms in the calculated cell of 60, and holds their phases and thermal factors.

| Element | f (electrons) | Sum, real part | Imaginary part |
| --- | --- | --- | --- |
| O | 6.83 | −8.052 | 1.362 |
| Ge | 28.41 | −5.635 | 0.404 |
| Po | 77.04 | −7.506 | 2.323 |

Adding f times each sum gives |F| = 818.2 electrons. The line's strength is |F|² times the number of equivalent reflections, 2, times the Lorentz and polarisation factor (1 + cos²2θ)/(sin²θ·cos θ) = 48.8.

#### Lines

From 2θ = 3.1° to 70°, 230 distinct reflections reach 1% of the strongest for X-rays. These are the 150 strongest. Reflections that overlap are listed apart.

| h k l | d (Å) | 2θ (°) | Equivalents | X-ray F (electrons) | X-ray strength (strongest = 100) |
| --- | --- | --- | --- | --- | --- |
| 0 1 0 | 11.5999 | 7.62 | 2 | 198.5 | 54.4 |
| 0 0 2 | 8.7577 | 10.09 | 2 | 310.6 | 75.6 |
| 0 2 0 | 5.8000 | 15.26 | 2 | 190.5 | 12.3 |
| 1 0 0 | 5.0343 | 17.60 | 2 | 177.9 | 8.0 |
| 0 2 −2 | 4.5972 | 19.29 | 2 | 268.8 | 15.1 |
| 0 0 4 | 4.3788 | 20.26 | 2 | 195.3 | 7.2 |
| 0 1 4 | 4.2627 | 20.82 | 2 | 369.7 | 24.4 |
| 1 −1 2 | 4.1586 | 21.35 | 2 | 136.2 | 3.1 |
| 1 0 −2 | 4.1348 | 21.47 | 2 | 147.9 | 3.7 |
| 0 1 −4 | 3.9486 | 22.50 | 2 | 435.6 | 28.9 |
| −1 1 2 | 3.9143 | 22.70 | 2 | 818.2 | 100.0 |
| 1 2 0 | 3.8941 | 22.82 | 2 | 316.8 | 14.8 |
| 1 1 −2 | 3.8755 | 22.93 | 2 | 258.9 | 9.8 |
| 0 3 0 | 3.8666 | 22.98 | 2 | 750.2 | 81.9 |
| 1 2 2 | 3.8226 | 23.25 | 2 | 561.4 | 44.8 |
| 1 −2 0 | 3.7159 | 23.93 | 2 | 165.2 | 3.7 |
| 0 2 4 | 3.7069 | 23.99 | 2 | 402.8 | 21.6 |
| 0 3 2 | 3.6987 | 24.04 | 2 | 198.5 | 5.2 |
| 1 0 4 | 3.5441 | 25.11 | 2 | 307.7 | 11.4 |
| 1 1 4 | 3.5163 | 25.31 | 2 | 289.3 | 10.0 |
| 1 −2 2 | 3.4500 | 25.80 | 2 | 336.8 | 13.0 |
| 0 3 −2 | 3.3952 | 26.23 | 2 | 483.8 | 25.8 |
| −1 2 2 | 3.3922 | 26.25 | 2 | 599.0 | 39.5 |
| 0 2 −4 | 3.3153 | 26.87 | 2 | 657.7 | 45.3 |
| 1 −1 4 | 3.2753 | 27.21 | 2 | 370.1 | 14.0 |
| 1 2 4 | 3.2108 | 27.76 | 2 | 755.1 | 55.7 |
| 1 3 2 | 3.1358 | 28.44 | 2 | 331.1 | 10.2 |
| 1 0 −4 | 3.1068 | 28.71 | 2 | 336.7 | 10.3 |
| −1 1 4 | 3.0414 | 29.34 | 2 | 309.1 | 8.3 |
| 1 1 −4 | 2.9621 | 30.15 | 2 | 417.7 | 14.3 |
| 1 −2 4 | 2.8667 | 31.17 | 2 | 314.6 | 7.6 |
| 1 −3 2 | 2.8277 | 31.62 | 2 | 600.5 | 26.7 |
| 1 3 −2 | 2.8022 | 31.91 | 2 | 476.4 | 16.5 |
| −1 2 4 | 2.8009 | 31.93 | 2 | 439.7 | 14.0 |
| 0 1 −6 | 2.7565 | 32.45 | 2 | 836.3 | 48.9 |
| 0 3 −4 | 2.7452 | 32.59 | 2 | 218.2 | 3.3 |
| 0 2 6 | 2.7378 | 32.68 | 2 | 290.4 | 5.8 |
| 1 1 6 | 2.6939 | 33.23 | 2 | 455.6 | 13.8 |
| 1 0 6 | 2.6841 | 33.36 | 2 | 312.1 | 6.4 |
| 0 4 −2 | 2.6626 | 33.63 | 2 | 331.1 | 7.1 |
| 1 4 2 | 2.5835 | 34.69 | 2 | 644.6 | 25.1 |
| 0 4 4 | 2.5578 | 35.05 | 2 | 309.9 | 5.7 |
| 2 0 0 | 2.5172 | 35.64 | 2 | 701.3 | 28.1 |
| 2 0 2 | 2.5089 | 35.76 | 2 | 618.0 | 21.6 |
| 2 1 2 | 2.4939 | 35.98 | 2 | 333.0 | 6.2 |
| 2 1 0 | 2.4844 | 36.13 | 2 | 391.8 | 8.5 |
| 0 3 6 | 2.4712 | 36.32 | 2 | 390.2 | 8.3 |
| 1 −4 0 | 2.4630 | 36.45 | 2 | 320.7 | 5.6 |
| 1 −3 4 | 2.4617 | 36.47 | 2 | 344.8 | 6.5 |
| 2 −1 0 | 2.4362 | 36.87 | 2 | 254.3 | 3.4 |
| 2 −1 2 | 2.4125 | 37.24 | 2 | 246.3 | 3.1 |
| 1 4 4 | 2.3984 | 37.47 | 2 | 270.1 | 3.7 |
| −1 4 2 | 2.3920 | 37.57 | 2 | 909.7 | 42.1 |
| 1 0 −6 | 2.3919 | 37.57 | 2 | 432.3 | 9.5 |
| −1 1 6 | 2.3768 | 37.82 | 2 | 311.3 | 4.9 |
| 1 3 −4 | 2.3617 | 38.07 | 2 | 353.8 | 6.2 |
| 1 3 6 | 2.3547 | 38.19 | 2 | 473.3 | 11.0 |
| 2 2 0 | 2.3500 | 38.27 | 2 | 253.6 | 3.1 |
| 2 1 4 | 2.3210 | 38.77 | 2 | 260.2 | 3.2 |
| 2 0 4 | 2.3188 | 38.81 | 2 | 386.8 | 7.1 |
| 0 4 −4 | 2.2986 | 39.16 | 2 | 289.4 | 3.9 |
| 2 1 −2 | 2.2982 | 39.17 | 2 | 253.1 | 3.0 |
| 2 −2 0 | 2.2702 | 39.67 | 2 | 352.8 | 5.6 |
| −1 2 6 | 2.2698 | 39.68 | 2 | 346.0 | 5.4 |
| 2 −2 2 | 2.2382 | 40.26 | 2 | 311.3 | 4.2 |
| 2 2 4 | 2.2353 | 40.32 | 2 | 497.8 | 10.8 |
| 2 −1 4 | 2.2293 | 40.43 | 2 | 429.4 | 8.0 |
| 0 0 8 | 2.1894 | 41.20 | 2 | 311.0 | 4.0 |
| 2 3 2 | 2.1863 | 41.26 | 2 | 310.2 | 4.0 |
| −1 4 4 | 2.1781 | 41.42 | 2 | 291.6 | 3.5 |
| 1 5 2 | 2.1677 | 41.63 | 2 | 597.9 | 14.5 |
| 2 3 0 | 2.1567 | 41.85 | 2 | 734.3 | 21.6 |
| 1 5 0 | 2.1459 | 42.07 | 2 | 407.1 | 6.6 |
| 0 2 8 | 2.1314 | 42.37 | 2 | 518.5 | 10.5 |
| 1 1 8 | 2.1282 | 42.44 | 2 | 419.6 | 6.8 |
| 1 4 6 | 2.1132 | 42.76 | 2 | 327.8 | 4.1 |
| 1 0 8 | 2.1125 | 42.77 | 2 | 399.9 | 6.1 |
| −1 3 6 | 2.1033 | 42.97 | 2 | 480.4 | 8.7 |
| 1 2 8 | 2.0745 | 43.59 | 2 | 297.9 | 3.2 |
| 1 5 4 | 2.0648 | 43.81 | 2 | 417.1 | 6.3 |
| 2 0 6 | 2.0447 | 44.26 | 2 | 292.5 | 3.0 |
| −1 5 2 | 2.0370 | 44.44 | 2 | 404.8 | 5.7 |
| 2 −3 2 | 2.0315 | 44.56 | 2 | 364.0 | 4.6 |
| 2 1 −4 | 2.0298 | 44.61 | 2 | 559.4 | 10.8 |
| 1 5 −2 | 2.0098 | 45.07 | 2 | 396.3 | 5.3 |
| 2 2 6 | 2.0049 | 45.19 | 2 | 401.3 | 5.4 |
| 1 −5 2 | 1.9930 | 45.47 | 2 | 318.5 | 3.4 |
| 0 2 −8 | 1.9743 | 45.93 | 2 | 392.0 | 5.0 |
| 2 −1 6 | 1.9738 | 45.94 | 2 | 595.2 | 11.5 |
| 1 3 8 | 1.9657 | 46.14 | 2 | 430.2 | 5.9 |
| 0 4 −6 | 1.9479 | 46.59 | 2 | 715.3 | 16.1 |
| 2 2 −4 | 1.9377 | 46.85 | 2 | 566.3 | 9.9 |
| 0 6 2 | 1.9356 | 46.90 | 2 | 334.9 | 3.5 |
| −1 1 8 | 1.9174 | 47.37 | 2 | 413.8 | 5.2 |
| 1 0 −8 | 1.9172 | 47.38 | 2 | 736.2 | 16.4 |
| −1 4 6 | 1.9144 | 47.45 | 2 | 310.7 | 2.9 |
| 2 −2 6 | 1.8600 | 48.93 | 2 | 327.3 | 3.0 |
| 1 −4 6 | 1.8522 | 49.15 | 2 | 430.4 | 5.2 |
| 0 6 4 | 1.8494 | 49.23 | 2 | 484.5 | 6.5 |
| 1 −5 4 | 1.8372 | 49.58 | 2 | 681.8 | 12.7 |
| −2 3 4 | 1.8352 | 49.64 | 2 | 389.8 | 4.1 |
| 2 −4 2 | 1.8262 | 49.90 | 2 | 324.3 | 2.8 |
| 1 4 8 | 1.8255 | 49.92 | 2 | 508.9 | 7.0 |
| 1 5 −4 | 1.8135 | 50.27 | 2 | 395.5 | 4.1 |
| 2 1 8 | 1.7859 | 51.10 | 2 | 329.6 | 2.8 |
| 1 4 −6 | 1.7831 | 51.19 | 2 | 384.6 | 3.8 |
| −1 3 8 | 1.7775 | 51.36 | 2 | 432.2 | 4.7 |
| 2 1 −6 | 1.7618 | 51.85 | 2 | 439.8 | 4.8 |
| 1 6 −2 | 1.7408 | 52.53 | 2 | 712.7 | 12.1 |
| 2 −4 4 | 1.7250 | 53.04 | 2 | 382.7 | 3.4 |
| 1 −6 2 | 1.7216 | 53.16 | 2 | 568.0 | 7.5 |
| 1 2 10 | 1.7171 | 53.31 | 2 | 405.1 | 3.8 |
| 0 6 6 | 1.7052 | 53.71 | 2 | 674.6 | 10.3 |
| 0 5 8 | 1.6930 | 54.13 | 2 | 534.0 | 6.4 |
| 2 4 −4 | 1.6710 | 54.90 | 2 | 365.0 | 2.9 |
| 0 3 10 | 1.6697 | 54.95 | 2 | 366.1 | 2.9 |
| 0 7 0 | 1.6571 | 55.40 | 2 | 610.9 | 7.9 |
| 3 2 2 | 1.6538 | 55.52 | 2 | 397.4 | 3.3 |
| −2 3 6 | 1.6501 | 55.66 | 2 | 542.9 | 6.2 |
| 2 −2 8 | 1.6376 | 56.12 | 2 | 458.7 | 4.3 |
| 0 2 −10 | 1.6255 | 56.57 | 2 | 469.2 | 4.4 |
| 3 2 4 | 1.6176 | 56.88 | 2 | 382.4 | 2.9 |
| 1 7 2 | 1.6150 | 56.97 | 2 | 473.2 | 4.5 |
| 1 −6 4 | 1.6134 | 57.04 | 2 | 403.3 | 3.2 |
| 0 7 4 | 1.6128 | 57.06 | 2 | 372.5 | 2.7 |
| 1 −4 8 | 1.6098 | 57.18 | 2 | 399.6 | 3.1 |
| −3 1 2 | 1.5888 | 58.00 | 2 | 717.0 | 9.8 |
| −1 2 10 | 1.5702 | 58.76 | 2 | 423.3 | 3.3 |
| 1 1 −10 | 1.5568 | 59.31 | 2 | 397.4 | 2.9 |
| −2 5 4 | 1.5557 | 59.36 | 2 | 408.8 | 3.0 |
| 3 −2 4 | 1.5434 | 59.88 | 2 | 490.3 | 4.3 |
| −3 2 2 | 1.5411 | 59.98 | 2 | 387.0 | 2.7 |
| 2 5 −4 | 1.5315 | 60.39 | 2 | 437.1 | 3.3 |
| 0 3 −10 | 1.5304 | 60.44 | 2 | 578.7 | 5.8 |
| 0 5 −8 | 1.5077 | 61.45 | 2 | 481.1 | 3.9 |
| 2 5 8 | 1.5032 | 61.65 | 2 | 453.4 | 3.4 |
| 2 4 −6 | 1.5000 | 61.80 | 2 | 594.4 | 5.9 |
| 0 5 10 | 1.4827 | 62.60 | 2 | 425.6 | 2.9 |
| 1 2 12 | 1.4555 | 63.91 | 2 | 667.0 | 6.8 |
| 1 0 12 | 1.4542 | 63.97 | 2 | 517.0 | 4.1 |
| 2 −2 10 | 1.4392 | 64.72 | 2 | 609.2 | 5.6 |
| 3 −4 0 | 1.4236 | 65.52 | 2 | 494.5 | 3.6 |
| −2 6 4 | 1.4233 | 65.53 | 2 | 651.3 | 6.2 |
| 1 −1 12 | 1.4205 | 65.68 | 2 | 472.5 | 3.2 |
| 2 7 4 | 1.4205 | 65.68 | 2 | 600.4 | 5.2 |
| 3 5 2 | 1.4138 | 66.03 | 2 | 541.5 | 4.2 |
| −3 4 2 | 1.3930 | 67.15 | 2 | 595.5 | 4.9 |
| 3 0 −6 | 1.3783 | 67.96 | 2 | 451.6 | 2.8 |
| 2 −7 0 | 1.3550 | 69.29 | 2 | 522.6 | 3.5 |
| −1 2 12 | 1.3478 | 69.71 | 2 | 463.4 | 2.8 |

### Limits

Texture, absorption, anomalous scattering and diffuse scattering are left out. The peaks' angles have no error bar, since PET-MAD's relaxed structure is too far from DFT's for their lines to be compared. For these phonons DFT's structure of S3 was relaxed afresh in PET-MAD, which changed it by −2.4% in volume and up to 0.42 Å in an atom's place. Only the thermal motion and expansion come from the result, which can differ from the search's structure too. No separate long-range electric term is added to the phonons, so the splitting of longitudinal from transverse optical modes is missing at Γ and rough near it. No neutron scattering length is tabulated for Po in pymatgen, so there is no neutron pattern.

## Local structure and the atoms' vibrations of polymorph S3

The potential here is PET-MAD (pet-mad-s v1.6.0), an open one that learned r²SCAN and covers these elements. It has no spin–orbit coupling, and no bar covers that. Po is given a mass of 208.98, and the heat and damage of radioactive decay are left out.

Total scattering and X-ray absorption fine structure see distances between atoms, blurred by vibration. Neighbours tend to move together, so the blur is less than their separate motions would give. For two atoms joined by the unit vector d, the mean square relative displacement is σ² = d·U₁·d + d·U₂·d − 2⟨(d·u₁)(d·u₂)⟩, where U is an atom's own mean square displacement and the last term is summed over all the phonons with their phases.

### Polymorph S3

The phonons are PET-MAD's, from a supercell of 420 atoms and a mesh of 14×6×4 wave vectors. Distances are those of its static structure, with no thermal expansion.

#### Near contacts

Each row is a set of contacts that symmetry makes equal, in the first shell of its two elements. Two elements are listed if their shortest distance is within 1.25 times the larger of their nearest-neighbour distances. A shell ends at the widest gap in their distances that begins within 1.35 times the shortest. σ² is in Å². The last column is the share of the two atoms' separate motion at 300 K that their moving together removes.

| Pair | Length (Å) | In the primitive cell | σ² at 20 K | σ² at 100 K | σ² at 200 K | σ² at 300 K | σ² at 450 K | σ² at 600 K | Correlation |
| --- | --- | --- | --- | --- | --- | --- | --- | --- | --- |
| Ge–O | 1.706 | 1 | 0.0016 | 0.0016 | 0.0017 | 0.0018 | 0.0020 | 0.0023 | 91% |
| Ge–O | 1.707 | 1 | 0.0017 | 0.0017 | 0.0017 | 0.0018 | 0.0021 | 0.0024 | 91% |
| Ge–O | 1.710 | 1 | 0.0017 | 0.0017 | 0.0017 | 0.0018 | 0.0020 | 0.0024 | 91% |
| Ge–O | 1.710 | 1 | 0.0017 | 0.0017 | 0.0017 | 0.0018 | 0.0020 | 0.0024 | 91% |
| Ge–O | 1.736 | 1 | 0.0018 | 0.0018 | 0.0018 | 0.0019 | 0.0022 | 0.0026 | 87% |
| Ge–O | 1.740 | 1 | 0.0018 | 0.0018 | 0.0018 | 0.0020 | 0.0023 | 0.0027 | 87% |
| Ge–O | 1.742 | 1 | 0.0018 | 0.0018 | 0.0019 | 0.0020 | 0.0023 | 0.0027 | 87% |
| Ge–O | 1.743 | 1 | 0.0018 | 0.0018 | 0.0018 | 0.0020 | 0.0023 | 0.0027 | 87% |
| Ge–O | 1.744 | 1 | 0.0017 | 0.0017 | 0.0018 | 0.0019 | 0.0022 | 0.0026 | 90% |
| Ge–O | 1.744 | 1 | 0.0018 | 0.0018 | 0.0018 | 0.0020 | 0.0023 | 0.0028 | 92% |
| Ge–O | 1.745 | 1 | 0.0017 | 0.0017 | 0.0018 | 0.0019 | 0.0023 | 0.0027 | 91% |
| Ge–O | 1.745 | 1 | 0.0018 | 0.0018 | 0.0018 | 0.0020 | 0.0023 | 0.0028 | 92% |
| Ge–O | 1.745 | 1 | 0.0017 | 0.0017 | 0.0018 | 0.0019 | 0.0023 | 0.0027 | 91% |
| Ge–O | 1.745 | 1 | 0.0017 | 0.0017 | 0.0018 | 0.0019 | 0.0022 | 0.0026 | 91% |
| Ge–O | 1.746 | 1 | 0.0017 | 0.0017 | 0.0018 | 0.0019 | 0.0023 | 0.0027 | 90% |
| Ge–O | 1.746 | 1 | 0.0018 | 0.0018 | 0.0018 | 0.0020 | 0.0023 | 0.0027 | 91% |
| Ge–O | 1.746 | 1 | 0.0017 | 0.0017 | 0.0018 | 0.0019 | 0.0023 | 0.0027 | 90% |
| Ge–O | 1.746 | 1 | 0.0017 | 0.0018 | 0.0018 | 0.0020 | 0.0023 | 0.0027 | 91% |
| Ge–O | 1.747 | 1 | 0.0018 | 0.0018 | 0.0018 | 0.0020 | 0.0023 | 0.0027 | 88% |
| Ge–O | 1.747 | 1 | 0.0017 | 0.0017 | 0.0018 | 0.0020 | 0.0023 | 0.0027 | 88% |
| Ge–O | 1.750 | 1 | 0.0017 | 0.0018 | 0.0018 | 0.0020 | 0.0023 | 0.0027 | 89% |
| Ge–O | 1.750 | 1 | 0.0017 | 0.0018 | 0.0018 | 0.0020 | 0.0023 | 0.0028 | 89% |
| Ge–O | 1.750 | 1 | 0.0017 | 0.0018 | 0.0018 | 0.0020 | 0.0023 | 0.0027 | 89% |
| Ge–O | 1.750 | 1 | 0.0017 | 0.0018 | 0.0018 | 0.0020 | 0.0023 | 0.0027 | 90% |
| Ge–O | 1.752 | 1 | 0.0018 | 0.0018 | 0.0018 | 0.0020 | 0.0023 | 0.0027 | 91% |
| Ge–O | 1.754 | 1 | 0.0018 | 0.0018 | 0.0019 | 0.0020 | 0.0024 | 0.0028 | 89% |
| Ge–O | 1.755 | 1 | 0.0019 | 0.0019 | 0.0019 | 0.0021 | 0.0024 | 0.0029 | 90% |
| Ge–O | 1.755 | 1 | 0.0019 | 0.0019 | 0.0019 | 0.0021 | 0.0025 | 0.0029 | 90% |
| Ge–O | 1.756 | 1 | 0.0018 | 0.0018 | 0.0018 | 0.0020 | 0.0023 | 0.0028 | 88% |
| Ge–O | 1.756 | 1 | 0.0019 | 0.0019 | 0.0019 | 0.0021 | 0.0025 | 0.0029 | 90% |
| Ge–O | 1.757 | 1 | 0.0018 | 0.0018 | 0.0018 | 0.0020 | 0.0023 | 0.0028 | 88% |
| Ge–O | 1.757 | 1 | 0.0019 | 0.0019 | 0.0019 | 0.0021 | 0.0024 | 0.0029 | 90% |
| Ge–O | 1.758 | 1 | 0.0018 | 0.0018 | 0.0019 | 0.0020 | 0.0024 | 0.0028 | 88% |
| Ge–O | 1.759 | 1 | 0.0018 | 0.0018 | 0.0018 | 0.0020 | 0.0023 | 0.0028 | 88% |
| Ge–O | 1.761 | 1 | 0.0018 | 0.0018 | 0.0019 | 0.0020 | 0.0024 | 0.0029 | 89% |
| Ge–O | 1.766 | 1 | 0.0018 | 0.0018 | 0.0019 | 0.0021 | 0.0024 | 0.0029 | 90% |
| Ge–O | 1.767 | 1 | 0.0018 | 0.0018 | 0.0019 | 0.0021 | 0.0024 | 0.0029 | 90% |
| Ge–O | 1.768 | 1 | 0.0018 | 0.0018 | 0.0019 | 0.0021 | 0.0024 | 0.0029 | 89% |
| Ge–O | 1.770 | 1 | 0.0019 | 0.0019 | 0.0019 | 0.0021 | 0.0025 | 0.0029 | 88% |
| Ge–O | 1.772 | 1 | 0.0019 | 0.0019 | 0.0019 | 0.0021 | 0.0025 | 0.0030 | 88% |
| Ge–O | 1.773 | 1 | 0.0019 | 0.0019 | 0.0020 | 0.0021 | 0.0025 | 0.0030 | 88% |
| Ge–O | 1.774 | 1 | 0.0019 | 0.0019 | 0.0020 | 0.0021 | 0.0025 | 0.0030 | 87% |
| Ge–O | 1.774 | 1 | 0.0019 | 0.0019 | 0.0020 | 0.0021 | 0.0025 | 0.0030 | 90% |
| Ge–O | 1.774 | 1 | 0.0019 | 0.0019 | 0.0020 | 0.0022 | 0.0026 | 0.0031 | 91% |
| Ge–O | 1.777 | 1 | 0.0018 | 0.0019 | 0.0019 | 0.0021 | 0.0025 | 0.0030 | 90% |
| Ge–O | 1.790 | 1 | 0.0020 | 0.0020 | 0.0021 | 0.0023 | 0.0028 | 0.0033 | 88% |
| Ge–O | 1.791 | 1 | 0.0020 | 0.0020 | 0.0021 | 0.0023 | 0.0028 | 0.0034 | 88% |
| Ge–O | 1.794 | 1 | 0.0020 | 0.0020 | 0.0021 | 0.0023 | 0.0028 | 0.0034 | 87% |
| Po–O | 2.040 | 1 | 0.0019 | 0.0019 | 0.0021 | 0.0024 | 0.0030 | 0.0037 | 87% |
| Po–O | 2.046 | 1 | 0.0019 | 0.0020 | 0.0022 | 0.0025 | 0.0032 | 0.0039 | 88% |
| Po–O | 2.050 | 1 | 0.0019 | 0.0020 | 0.0021 | 0.0025 | 0.0031 | 0.0038 | 87% |
| Po–O | 2.053 | 1 | 0.0019 | 0.0020 | 0.0022 | 0.0026 | 0.0032 | 0.0040 | 89% |
| Po–O | 2.083 | 1 | 0.0024 | 0.0025 | 0.0028 | 0.0034 | 0.0044 | 0.0055 | 82% |
| Po–O | 2.085 | 1 | 0.0024 | 0.0025 | 0.0029 | 0.0034 | 0.0045 | 0.0056 | 81% |
| Po–O | 2.087 | 1 | 0.0024 | 0.0025 | 0.0029 | 0.0035 | 0.0046 | 0.0058 | 81% |
| Po–O | 2.098 | 1 | 0.0025 | 0.0026 | 0.0031 | 0.0038 | 0.0050 | 0.0063 | 79% |
| Po–O | 2.183 | 1 | 0.0027 | 0.0029 | 0.0036 | 0.0046 | 0.0062 | 0.0080 | 77% |
| Po–O | 2.190 | 1 | 0.0027 | 0.0030 | 0.0037 | 0.0046 | 0.0063 | 0.0080 | 77% |
| Po–O | 2.191 | 1 | 0.0027 | 0.0030 | 0.0038 | 0.0048 | 0.0065 | 0.0083 | 77% |
| Po–O | 2.218 | 1 | 0.0031 | 0.0035 | 0.0046 | 0.0059 | 0.0082 | 0.0106 | 76% |
| Po–O | 2.240 | 1 | 0.0034 | 0.0041 | 0.0056 | 0.0074 | 0.0104 | 0.0136 | 73% |
| Po–O | 2.240 | 1 | 0.0033 | 0.0039 | 0.0052 | 0.0069 | 0.0096 | 0.0125 | 73% |
| Po–O | 2.244 | 1 | 0.0032 | 0.0038 | 0.0050 | 0.0066 | 0.0092 | 0.0119 | 74% |
| Po–O | 2.256 | 1 | 0.0035 | 0.0039 | 0.0052 | 0.0068 | 0.0095 | 0.0123 | 72% |
| Po–O | 2.276 | 1 | 0.0028 | 0.0036 | 0.0052 | 0.0069 | 0.0098 | 0.0127 | 72% |
| Po–O | 2.284 | 1 | 0.0032 | 0.0037 | 0.0050 | 0.0067 | 0.0093 | 0.0121 | 66% |
| Po–O | 2.288 | 1 | 0.0029 | 0.0036 | 0.0050 | 0.0067 | 0.0095 | 0.0123 | 74% |
| Po–O | 2.292 | 1 | 0.0028 | 0.0035 | 0.0049 | 0.0066 | 0.0093 | 0.0120 | 72% |
| Po–O | 2.295 | 1 | 0.0029 | 0.0039 | 0.0057 | 0.0078 | 0.0111 | 0.0144 | 68% |
| Po–O | 2.324 | 1 | 0.0034 | 0.0040 | 0.0055 | 0.0073 | 0.0102 | 0.0133 | 60% |
| Po–O | 2.346 | 1 | 0.0035 | 0.0043 | 0.0061 | 0.0082 | 0.0116 | 0.0152 | 58% |
| Po–O | 2.356 | 1 | 0.0036 | 0.0044 | 0.0063 | 0.0085 | 0.0121 | 0.0158 | 54% |
| Po–O | 2.442 | 1 | 0.0038 | 0.0049 | 0.0073 | 0.0100 | 0.0143 | 0.0187 | 50% |
| Po–O | 2.445 | 1 | 0.0036 | 0.0045 | 0.0065 | 0.0088 | 0.0126 | 0.0164 | 54% |
| Po–O | 2.474 | 1 | 0.0038 | 0.0051 | 0.0076 | 0.0105 | 0.0151 | 0.0198 | 48% |
| Po–O | 2.489 | 1 | 0.0038 | 0.0050 | 0.0073 | 0.0101 | 0.0145 | 0.0190 | 49% |

Where a shell is narrow, a measurement sees its thermal σ² and the static variance of its lengths added together. By kind, and split at any gap of over 0.2 Å, these are:

| Pair | Contacts in the primitive cell | Mean length (Å) | Static variance (Å²) | Thermal σ² at 20 K (Å²) | At 300 K | Range of lengths (Å) | Range of σ² at 300 K |
| --- | --- | --- | --- | --- | --- | --- | --- |
| Ge–O | 48 | 1.753 | 0.0004 | 0.0018 | 0.0020 | 1.706 to 1.794 | 0.0018 to 0.0023 |
| Po–O | 28 | 2.236 | 0.0176 | 0.0029 | 0.0061 | 2.040 to 2.489 | 0.0024 to 0.0105 |

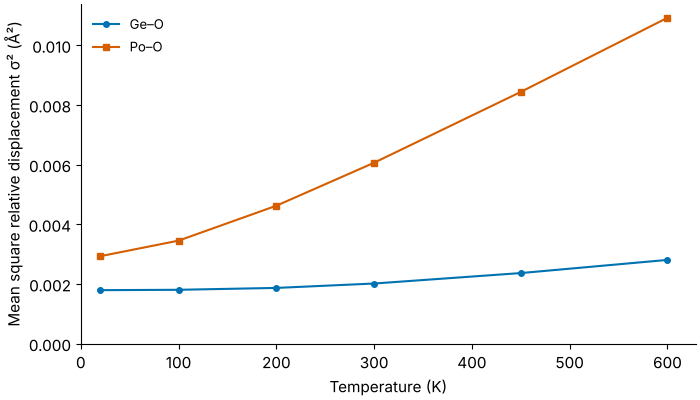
The mean σ² of each kind of near contact in S3. A stiff bond has a small value that rises slowly.

#### Pair distribution

Every pair within 13.5 Å adds a Gaussian of variance σ² at its distance. With ρᵢⱼ(r) the pairs of two elements per Å and per atom, each counted from both of its atoms, ρ the atoms per Å³ and w an element's weight, G(r) = Σ wᵢ·wⱼ·ρᵢⱼ(r)/(⟨w⟩²·r) − 4πr·ρ. Here ρ = 1/16.718. For X-rays w is taken as the atomic number. At 300 K, in 1/Å²:

| r (Å) | X-rays |
| --- | --- |
| 1.20 | −0.90 |
| 1.30 | −0.98 |
| 1.40 | −1.05 |
| 1.50 | −1.13 |
| 1.60 | −1.19 |
| 1.70 | 0.12 |
| 1.80 | 0.13 |
| 1.90 | −1.39 |
| 2.00 | −1.07 |
| 2.10 | −0.76 |
| 2.20 | −0.85 |
| 2.30 | −0.94 |
| 2.40 | −1.34 |
| 2.50 | −1.60 |
| 2.60 | −1.71 |
| 2.70 | −1.62 |
| 2.80 | −1.15 |
| 2.90 | 0.62 |
| 3.00 | 2.01 |
| 3.10 | 2.28 |
| 3.20 | 0.34 |
| 3.30 | −1.47 |
| 3.40 | −1.37 |
| 3.50 | 0.29 |
| 3.60 | 0.28 |
| 3.70 | 0.20 |
| 3.80 | 1.43 |
| 3.90 | 1.89 |
| 4.00 | 0.97 |
| 4.10 | 0.84 |
| 4.20 | 0.63 |
| 4.30 | 0.29 |
| 4.40 | 0.23 |
| 4.50 | 0.14 |
| 4.60 | 0.16 |
| 4.70 | 0.58 |
| 4.80 | 1.04 |
| 4.90 | 0.84 |
| 5.00 | 0.00 |
| 5.10 | −0.40 |
| 5.20 | 0.07 |
| 5.30 | 0.71 |
| 5.40 | 0.74 |
| 5.50 | 0.26 |
| 5.60 | −0.41 |
| 5.70 | −0.94 |
| 5.80 | −1.18 |
| 5.90 | −1.13 |
| 6.00 | −0.98 |
| 6.10 | −0.75 |
| 6.20 | −0.27 |
| 6.30 | 0.09 |
| 6.40 | −0.04 |
| 6.50 | −0.36 |
| 6.60 | −0.55 |
| 6.70 | −0.81 |
| 6.80 | −1.09 |
| 6.90 | −1.01 |
| 7.00 | −0.78 |
| 7.10 | −0.74 |
| 7.20 | −0.50 |
| 7.30 | 0.23 |
| 7.40 | 0.79 |
| 7.50 | 0.82 |
| 7.60 | 0.72 |
| 7.70 | 0.57 |
| 7.80 | 0.33 |
| 7.90 | 0.09 |
| 8.00 | 0.16 |

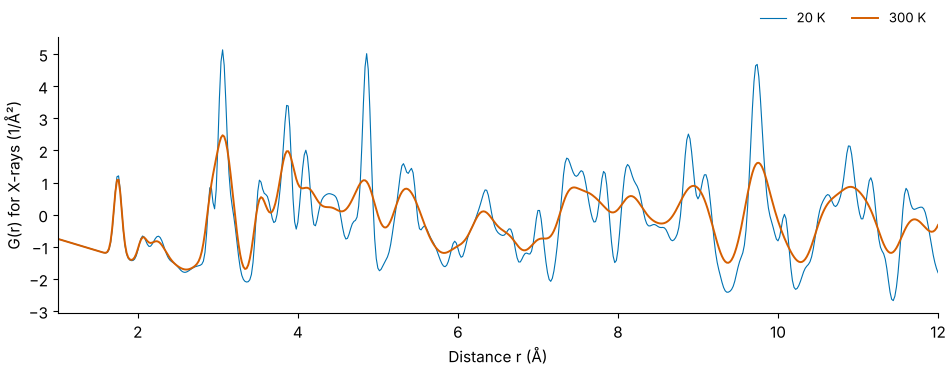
The reduced pair distribution function of S3 at 20 and 300 K, weighted for X-rays. The peaks' widths come from harmonic vibration alone, with no instrument's blur.

#### Kinetic energies and isotopes

An atom's kinetic energy K is half of its share of every mode's energy, and its mean force constant is its mass times its mean square angular frequency. K exceeds the classical 3kT/2 by an amount that, when hot, goes as the force constant over the mass, so among one element's sites the stiffest draws the heavy isotopes most. Modes too soft to count elsewhere are given their classical energy here. For a nominal isotope one unit heavier than the element's mean mass m, whether or not it has one, ln β = (K/kT − 3/2)/(m + 1), to first order in the mass. For the first site below at 300 K that is (56.366/25.852 − 1.5)/(16.00 + 1) = 40.02×10⁻³. Between two phases at equilibrium the difference of their 1000 ln β is the vibrational part of the fractionation, per thousand. In the heaviest elements the nucleus's size matters more.

| Element | Atoms | Nearest neighbour (Å) | K at 20 K (meV) | K at 300 K | K at 600 K | Force constant (N/m) | 1000 ln β at 300 K | At 600 K |
| --- | --- | --- | --- | --- | --- | --- | --- | --- |
| O | 1 | 1.774 | 42.883 | 56.366 | 87.404 | 261 | 40.02 | 11.20 |
| O | 1 | 1.758 | 44.178 | 57.704 | 88.273 | 286 | 43.07 | 12.19 |
| O | 1 | 1.706 | 35.617 | 52.908 | 85.553 | 213 | 32.15 | 9.10 |
| O | 1 | 1.745 | 43.360 | 57.849 | 88.457 | 292 | 43.40 | 12.40 |
| O | 1 | 1.744 | 44.035 | 57.937 | 88.461 | 292 | 43.60 | 12.41 |
| O | 1 | 1.736 | 38.363 | 53.401 | 85.674 | 215 | 33.28 | 9.24 |
| O | 1 | 1.755 | 37.659 | 52.815 | 85.284 | 204 | 31.94 | 8.79 |
| O | 1 | 1.710 | 35.578 | 52.718 | 85.424 | 210 | 31.72 | 8.95 |
| O | 1 | 1.745 | 40.349 | 55.295 | 86.867 | 248 | 37.59 | 10.59 |
| O | 1 | 1.740 | 37.799 | 53.002 | 85.429 | 208 | 32.37 | 8.96 |
| O | 1 | 1.755 | 37.410 | 52.700 | 85.219 | 202 | 31.68 | 8.72 |
| O | 1 | 2.098 | 30.474 | 47.832 | 82.350 | 124 | 20.60 | 5.45 |
| O | 1 | 1.746 | 43.922 | 58.003 | 88.528 | 294 | 43.75 | 12.48 |
| O | 1 | 1.746 | 40.475 | 55.393 | 86.930 | 250 | 37.81 | 10.66 |
| O | 1 | 1.772 | 43.102 | 56.562 | 87.527 | 265 | 40.47 | 11.34 |
| O | 1 | 1.750 | 43.734 | 57.806 | 88.480 | 294 | 43.30 | 12.43 |
| O | 1 | 2.085 | 31.196 | 48.287 | 82.606 | 131 | 21.64 | 5.75 |
| O | 1 | 1.745 | 44.051 | 57.914 | 88.439 | 291 | 43.54 | 12.38 |
| O | 1 | 1.773 | 42.918 | 56.431 | 87.447 | 263 | 40.17 | 11.25 |
| O | 1 | 1.750 | 43.733 | 57.717 | 88.409 | 292 | 43.10 | 12.35 |
| O | 1 | 1.707 | 34.945 | 52.487 | 85.302 | 207 | 31.19 | 8.81 |
| O | 1 | 1.746 | 43.945 | 57.998 | 88.522 | 294 | 43.74 | 12.48 |
| O | 1 | 1.745 | 44.030 | 57.915 | 88.446 | 291 | 43.55 | 12.39 |
| O | 1 | 1.743 | 38.314 | 53.233 | 85.547 | 211 | 32.89 | 9.09 |
| O | 1 | 1.756 | 37.258 | 52.596 | 85.160 | 200 | 31.44 | 8.65 |
| O | 1 | 1.710 | 35.840 | 52.926 | 85.546 | 213 | 32.19 | 9.09 |
| O | 1 | 1.744 | 40.132 | 55.358 | 86.925 | 250 | 37.73 | 10.66 |
| O | 1 | 1.742 | 37.434 | 52.758 | 85.280 | 204 | 31.81 | 8.79 |
| O | 1 | 1.757 | 37.804 | 52.621 | 85.140 | 199 | 31.50 | 8.63 |
| O | 1 | 2.087 | 30.506 | 47.966 | 82.433 | 126 | 20.91 | 5.55 |
| O | 1 | 1.752 | 44.132 | 57.679 | 88.223 | 284 | 43.01 | 12.14 |
| O | 1 | 1.746 | 40.412 | 55.527 | 87.037 | 253 | 38.11 | 10.79 |
| O | 1 | 1.747 | 43.678 | 57.508 | 88.197 | 285 | 42.62 | 12.11 |
| O | 1 | 1.747 | 43.739 | 57.893 | 88.550 | 296 | 43.50 | 12.51 |
| O | 1 | 2.083 | 30.746 | 48.039 | 82.470 | 127 | 21.07 | 5.59 |
| O | 1 | 1.774 | 43.154 | 57.041 | 87.854 | 274 | 41.56 | 11.72 |
| Ge | 1 | 1.736 | 27.369 | 47.426 | 82.276 | 563 | 4.54 | 1.24 |
| Ge | 1 | 1.710 | 26.826 | 47.214 | 82.161 | 549 | 4.43 | 1.21 |
| Ge | 1 | 1.744 | 26.790 | 47.314 | 82.217 | 556 | 4.48 | 1.22 |
| Ge | 1 | 1.745 | 26.791 | 47.300 | 82.208 | 555 | 4.48 | 1.22 |
| Ge | 1 | 1.740 | 27.438 | 47.425 | 82.274 | 563 | 4.54 | 1.24 |
| Ge | 1 | 1.706 | 26.836 | 47.244 | 82.182 | 552 | 4.45 | 1.22 |
| Ge | 1 | 1.743 | 27.423 | 47.417 | 82.268 | 562 | 4.54 | 1.24 |
| Ge | 1 | 1.710 | 26.811 | 47.216 | 82.162 | 550 | 4.43 | 1.21 |
| Ge | 1 | 1.745 | 26.759 | 47.281 | 82.197 | 553 | 4.47 | 1.22 |
| Ge | 1 | 1.747 | 26.909 | 47.403 | 82.269 | 562 | 4.53 | 1.24 |
| Ge | 1 | 1.742 | 27.237 | 47.358 | 82.233 | 557 | 4.51 | 1.23 |
| Ge | 1 | 1.707 | 26.723 | 47.262 | 82.192 | 553 | 4.46 | 1.22 |
| Po | 1 | 2.240 | 8.238 | 39.546 | 77.945 | 129 | not calculated | not calculated |
| Po | 1 | 2.722 | 7.760 | 39.409 | 77.874 | 105 | not calculated | not calculated |
| Po | 1 | 2.053 | 11.729 | 40.564 | 78.480 | 310 | not calculated | not calculated |
| Po | 1 | 2.050 | 11.804 | 40.592 | 78.496 | 316 | not calculated | not calculated |
| Po | 1 | 2.650 | 7.916 | 39.436 | 77.887 | 110 | not calculated | not calculated |
| Po | 1 | 2.218 | 8.364 | 39.581 | 77.963 | 135 | not calculated | not calculated |
| Po | 1 | 2.240 | 8.343 | 39.570 | 77.957 | 133 | not calculated | not calculated |
| Po | 1 | 2.723 | 7.748 | 39.416 | 77.877 | 107 | not calculated | not calculated |
| Po | 1 | 2.046 | 11.733 | 40.572 | 78.486 | 312 | not calculated | not calculated |
| Po | 1 | 2.040 | 11.703 | 40.585 | 78.494 | 315 | not calculated | not calculated |
| Po | 1 | 2.678 | 7.820 | 39.423 | 77.880 | 108 | not calculated | not calculated |
| Po | 1 | 2.244 | 8.147 | 39.526 | 77.934 | 126 | not calculated | not calculated |

### Limits

The motion is harmonic, so the peaks are symmetric. These values have no error bar of their own. For these phonons DFT's structure of S3 was relaxed afresh in PET-MAD, which changed it by −2.4% in volume and up to 0.42 Å in an atom's place. The phonons are those of the result, which can differ from the search's structure too. No separate long-range electric term is added to the phonons, so the splitting of longitudinal from transverse optical modes is missing at Γ and rough near it. No neutron scattering length is tabulated for Po in pymatgen, so no G(r) is given for neutrons.
